# Simulated properties of Ce2Zn3Te4F6, polymorph S4

The nominal charges in Ce2Zn3Te4F6 are Ce +4, Zn +2, Te -2 and F -1. A structure search gave the polymorphs and their orderings their names. “The learned potential” is the interatomic potential of that search. Our DFT code, like VASP, is a plane-wave DFT code. These logs supplement a report on the compound, whose other calculations supply the inputs that aren't derived here.

S4, an ordered state, as partly relaxed in r²SCAN+rVV10 with no U, in fractional coordinates:
P1; a 7.299, b 13.120, c 14.741, α 67.0, β 89.6, γ 89.3
Ce 0.086 0.017 0.685
Ce 0.590 0.018 0.810
Ce 0.591 0.991 0.066
Ce 0.089 0.982 0.446
Ce 0.091 0.979 0.198
Ce 0.588 0.961 0.330
Ce 0.588 0.011 0.563
Ce 0.091 0.013 0.940
Zn 0.965 0.312 0.723
Zn 0.962 0.297 0.444
Zn 0.469 0.397 0.817
Zn 0.501 0.397 0.531
Zn 0.007 0.590 0.745
Zn 0.472 0.698 0.569
Zn 0.989 0.597 0.178
Zn 0.867 0.434 0.978
Zn 0.611 0.381 0.231
Zn 0.412 0.552 0.032
Zn 0.011 0.595 0.460
Zn 0.482 0.681 0.287
Te 0.157 0.732 0.803
Te 0.637 0.602 0.462
Te 0.690 0.629 0.917
Te 0.635 0.602 0.168
Te 0.125 0.394 0.270
Te 0.616 0.280 0.989
Te 0.611 0.295 0.712
Te 0.129 0.388 0.548
Te 0.128 0.702 0.280
Te 0.163 0.704 0.005
Te 0.121 0.706 0.565
Te 0.635 0.594 0.741
Te 0.107 0.386 0.850
Te 0.611 0.287 0.426
Te 0.376 0.336 0.113
Te 0.899 0.309 0.166
F 0.407 0.044 0.182
F 0.592 0.899 0.728
F 0.904 0.920 0.086
F 0.900 0.937 0.593
F 0.276 0.943 0.590
F 0.275 0.961 0.829
F 0.406 0.052 0.412
F 0.906 0.951 0.834
F 0.778 0.080 0.920
F 0.067 0.150 0.769
F 0.281 0.897 0.354
F 0.402 0.082 0.920
F 0.778 0.090 0.655
F 0.281 0.924 0.086
F 0.067 0.135 0.504
F 0.589 0.889 0.970
F 0.579 0.843 0.235
F 0.903 0.899 0.353
F 0.082 0.113 0.039
F 0.771 0.039 0.184
F 0.773 0.048 0.413
F 0.105 0.093 0.284
F 0.394 0.091 0.654
F 0.574 0.854 0.508
Ce has 8 or 9 Te/F at 2.25–3.52 Å; Zn has 4 Te/F at 2.04–2.85 Å; Te–Te contacts of 2.77–2.85 Å.
By those neighbours, the Ce polyhedra share edges and faces with one another and form sheets; the Zn polyhedra share corners and edges with one another and form sheets. All the bonds between cations and anions together form a three-dimensional network.

A calculation below may use another cell or other axes, or relax the structure again.

## Magnetism of Ce2Zn3Te4F6, polymorph S4

These runs look for the magnetic ground state. They fix a Hubbard U, try several fillings of the open shells, and go on to compare spin orders where there are any to compare.

Starting structure, polymorph S4, from a relaxation in r²SCAN+rVV10 that didn't meet its tolerances
atoms  volume (Å³ an atom)
60     21.649

Our DFT code, linear response in r²SCAN+U, polymorph S4, in a first state, with U in = Ce 4.0 eV, cell repeated 1×1×1
Crystal: 60 atoms, lattice volume = 1298.944 Å³
Ce (atom 52 and its equivalents): n₀ = 1.1258, χ₀ = -0.0268 eV⁻¹, χ = -0.0245 eV⁻¹, U = 3.493 eV
Ce (atom 53 and its equivalents): n₀ = 1.1313, χ₀ = -0.0279 eV⁻¹, χ = -0.0254 eV⁻¹, U = 3.588 eV
Ce (atom 54 and its equivalents): n₀ = 1.1316, χ₀ = -0.0276 eV⁻¹, χ = -0.0251 eV⁻¹, U = 3.602 eV
Ce (atom 55 and its equivalents): n₀ = 1.1318, χ₀ = -0.0277 eV⁻¹, χ = -0.0252 eV⁻¹, U = 3.589 eV
Ce (atom 56 and its equivalents): n₀ = 1.1308, χ₀ = -0.0277 eV⁻¹, χ = -0.0252 eV⁻¹, U = 3.578 eV
Ce (atom 57 and its equivalents): n₀ = 1.1327, χ₀ = -0.0271 eV⁻¹, χ = -0.0247 eV⁻¹, U = 3.604 eV
Ce (atom 58 and its equivalents): n₀ = 1.1300, χ₀ = -0.0277 eV⁻¹, χ = -0.0252 eV⁻¹, U = 3.599 eV
Ce (atom 59 and its equivalents): n₀ = 1.1329, χ₀ = -0.0274 eV⁻¹, χ = -0.0249 eV⁻¹, U = 3.606 eV

Our DFT code, linear response in r²SCAN+U, polymorph S4, in the lowest state of the search below, with U in = Ce 3.58 eV, cell repeated 1×1×1
Crystal: 60 atoms, lattice volume = 1298.944 Å³
Ce (atom 52 and its equivalents): n₀ = 1.1309, χ₀ = -0.0286 eV⁻¹, χ = -0.0260 eV⁻¹, U = 3.592 eV
Ce (atom 53 and its equivalents): n₀ = 1.1365, χ₀ = -0.0298 eV⁻¹, χ = -0.0268 eV⁻¹, U = 3.684 eV
Ce (atom 54 and its equivalents): n₀ = 1.1368, χ₀ = -0.0293 eV⁻¹, χ = -0.0265 eV⁻¹, U = 3.697 eV
Ce (atom 55 and its equivalents): n₀ = 1.1383, χ₀ = -0.0298 eV⁻¹, χ = -0.0268 eV⁻¹, U = 3.695 eV
Ce (atom 56 and its equivalents): n₀ = 1.1360, χ₀ = -0.0295 eV⁻¹, χ = -0.0267 eV⁻¹, U = 3.671 eV
Ce (atom 57 and its equivalents): n₀ = 1.1378, χ₀ = -0.0288 eV⁻¹, χ = -0.0260 eV⁻¹, U = 3.694 eV
Ce (atom 58 and its equivalents): n₀ = 1.1352, χ₀ = -0.0295 eV⁻¹, χ = -0.0266 eV⁻¹, U = 3.696 eV
Ce (atom 59 and its equivalents): n₀ = 1.1383, χ₀ = -0.0292 eV⁻¹, χ = -0.0263 eV⁻¹, U = 3.700 eV

U by element, polymorph S4. The U used comes from the state before the last search, as the mean over that element's sites, and the last column is how far it moves when recalculated in that search's lowest state
element  U used (eV)  from             change (eV)
Ce       3.58         linear response  0.1

The primitive cell to which the supercells and wavevectors below refer, and its spins, polymorph S4
a =   7.3267   0.0155   0.0051  (Å; length 7.327)
b =   0.1463  13.1910  -0.0501  (Å; length 13.192)
c =   0.0765   5.8290  13.5733  (Å; length 14.772)
element  fractional position   moment (μB)
Ce       0.0856 0.0181 0.6849  +0.95
Ce       0.5897 0.0200 0.8088  +0.94
Ce       0.5902 0.9909 0.0661  +0.94
Ce       0.0885 0.9816 0.4457  +0.93
Ce       0.0909 0.9759 0.1991  +0.94
Ce       0.5884 0.9577 0.3303  +0.95
Ce       0.5878 0.0116 0.5626  +0.94
Ce       0.0895 0.0163 0.9396  +0.94

Collinear spin orders in r²SCAN+U, polymorph S4, with the occupation matrices held (which in tests changed such energies by up to about a third): the lowest 14 of 29, each against parallel spins in its own supercell (rows of the matrix on the primitive cell)
supercell    spins             above parallel (meV a primitive cell)  gap (eV)
100/010/001  uudduudd          -1.382                                 0.87
100/010/001  udududud          -1.379                                 0.87
100/020/001  duududduudduduud  -1.378                                 0.87
200/010/001  dduudduuuudduudd  -1.296                                 0.87
200/010/001  dudududuuduuudud  -1.214                                 0.87
101/010/002  ddduduuduuududdu  -1.211                                 0.87
100/010/002  uddduuddduuuuduu  -1.204                                 0.87
100/010/002  ddduduuduuududdu  -1.168                                 0.87
101/010/002  duududuuuddddudd  -1.142                                 0.87
100/011/002  ddudududuudududd  -1.093                                 0.87
100/011/002  ddddduuuuuududdd  -0.923                                 0.87
100/010/001  udddduuu          -0.916                                 0.87
100/010/001  uuuddduu          -0.903                                 0.87
100/010/001  ududdudu          -0.899                                 0.87

The order that is called the lowest from here on, polymorph S4
uudduudd in 100/010/001

Our DFT code, HSE06, polymorph S4, the lowest order, run in supercell 100/010/001
Crystal: 60 atoms, lattice volume = 1313.930 Å³
Magnetization: 0.0000 μB (332.0000 up, 332.0000 down)
Absolute magnetization: 8.3388 μB (∫|ρ↑−ρ↓|, with the PAW one-centre terms)
E sigma→0 (E₀):  -223680.172834 eV

Our DFT code, HSE06, polymorph S4, a rival (udududud in 100/010/001), run in supercell 100/010/001
Crystal: 60 atoms, lattice volume = 1313.930 Å³
Magnetization: 0.0000 μB (332.0000 up, 332.0000 down)
Absolute magnetization: 8.3386 μB (∫|ρ↑−ρ↓|, with the PAW one-centre terms)
E sigma→0 (E₀):  -223680.172814 eV

That rival above the lowest order, polymorph S4. It is the closest among the orders that fit one supercell with the lowest, kept their moments before the hybrid and differ from it in the fitted pairs' alignments. The hybrid's difference is rounded to a hundredth of a meV
functional  meV a primitive cell
r²SCAN+U    0.004
HSE06       0.020

Our DFT code, the lowest of the runs with spin–orbit coupling, polymorph S4. Fully relativistic potentials give this energy a zero of its own.
r²SCAN+U gives a shell that isn't half full too little orbital moment, in an f shell by several times, so its orbital and total moments here are unreliable
Magnetization: |M| = 5.9437 μB,  M = (+5.9437, -0.0003, -0.0000) μB
E sigma→0 (E₀):  -223725.159343 eV
Magnetization: |M| = 5.9437 μB,  M = (+5.9437, -0.0004, -0.0000) μB
E sigma→0 (E₀):  -223725.159345 eV
--- Hubbard shell moments (per corrected site; Tr N in electrons; μ in μ_B) ---
  shell 0 (Ce): Tr N=1.1278  μ_S=(+0.9898, -0.0001, -0.0001)  μ_L=(-0.2025, +0.0038, +0.0055)  μ=(+0.7873, +0.0038, +0.0054)
  shell 1 (Ce): Tr N=1.1332  μ_S=(+0.9906, +0.0000, +0.0000)  μ_L=(-0.1939, +0.0003, +0.0006)  μ=(+0.7967, +0.0003, +0.0006)
  shell 2 (Ce): Tr N=1.1342  μ_S=(+0.9907, +0.0002, -0.0001)  μ_L=(-0.1980, -0.0024, +0.0049)  μ=(+0.7927, -0.0022, +0.0048)
  shell 3 (Ce): Tr N=1.1343  μ_S=(+0.9908, -0.0001, +0.0000)  μ_L=(-0.1965, +0.0042, +0.0001)  μ=(+0.7943, +0.0041, +0.0001)
  shell 4 (Ce): Tr N=1.1338  μ_S=(+0.9907, +0.0000, -0.0000)  μ_L=(-0.1928, -0.0002, -0.0001)  μ=(+0.7979, -0.0001, -0.0001)
  (the other shells' lines are left out)

Our DFT code, high-frequency dielectric response in HSE06, polymorph S4
The run gave no tensor, so it sets no share of exact exchange, and the final method is HSE06+D4.

Our DFT code, HSE06+D4, polymorph S4: the lowest order once more, with slower mixing and whole bands filled, since none of the final hybrid runs ended in it. It is on the structure that r²SCAN+U+D4 relaxed, at 500 eV and on a 2×1×1 k-mesh
Crystal: 60 atoms, lattice volume = 1313.929 Å³
Magnetization: 0.0000 μB (332.0000 up, 332.0000 down)
Absolute magnetization: 8.3389 μB (∫|ρ↑−ρ↓|, with the PAW one-centre terms)
E sigma→0 (E₀):  -223694.208032 eV
gap on that mesh (eV): 1.792
element  moment in r²SCAN+U (μB)  in HSE06 (μB)
Ce       +0.95                    +0.95
Ce       +0.94                    +0.94
Ce       -0.94                    -0.94
Ce       -0.93                    -0.93
Ce       +0.94                    +0.94
Ce       +0.95                    +0.95
Ce       -0.94                    -0.94
Ce       -0.94                    -0.94

### Limits

An order is the lowest only among the collinear ones that were tried, and on the one state of the open shells that they started from. Any temperature is for classical spins with fitted couplings. For an open f shell that isn't half filled, those leave out the shell's large anisotropy, and the temperature is no prediction.

## Charges and bonding of Ce2Zn3Te4F6 in polymorph S4

It is one ordered structure, in space group P1.

Bader's analysis divides space at the surfaces across which the electron density has no gradient, so that each nucleus has a basin. The basins were found in the density of all electrons, rebuilt from the projector-augmented waves, with the weights of Yu and Trinkle in critic2. The smooth valence density was then added up in them, since a grid can't resolve the cusps at the nuclei.

The cell has 60 atoms, and these vectors in Å, which fix the axes x, y and z and all fractional coordinates: a₁ = (7.2994, 0.0146, 0.0060); a₂ = (0.1442, 13.1187, -0.0387); a₃ = (0.0771, 5.8087, 13.5479). The density is that of r²SCAN+rVV10 in VASP at 600 eV, on a 3×2×2 mesh of k-points, and is tabulated on a grid of 128×240×250 points. A Hubbard U − J of 5.2 eV on the f shell of Ce is added, as calculated in VASP for this composition, from linear response, and the structure is kept as it was relaxed, without a U and with the relaxation's own spins. The spins are in the lowest collinear order that was found for a cell of 60 atoms, with opposed sublattices.

```
       N       E                     dE             d eps       ncg     rms          rms(c)
DAV:   1    -0.961831971013E+03   -0.96183E+03   -0.55434E-03 14895   0.642E-01    0.751E-02
DAV:   2    -0.961832092346E+03   -0.12133E-03   -0.13104E-03 12705   0.168E-01    0.704E-02
DAV:   3    -0.961832113053E+03   -0.20708E-04   -0.24522E-04 10560   0.721E-02    0.670E-02
DAV:   4    -0.961832132399E+03   -0.19346E-04   -0.69356E-05  9405   0.255E-01    0.483E-02
DAV:   5    -0.961832233571E+03   -0.10117E-03   -0.30324E-04 11115   0.381E-01
   1 F= -.96183223E+03 E0= -.96183223E+03  d E =-.129670E-25  mag=     0.0000
```

This is critic2's table, with the atoms in order of atomic number. Volumes are in bohr³, each of 0.14818 Å³. The last column has the valence electrons in each basin, and the columns cp, ncp and mult, which label the sites, aren't used. Nor are Pop and Lap, the sums of the whole density and its Laplacian, which the cusps spoil.

```
* Integrated atomic properties
# Integrable properties 1 to 4
# Id   cp   ncp   Name  Z   mult     Volume            Pop             Lap          electrons
  1    1    1      F    9   --   9.43231782E+01  9.79992539E+00 -3.50749639E-02  7.80989103E+00
  2    2    2      F    9   --   1.10514754E+02  9.81250275E+00  6.50210993E-01  7.78812067E+00
  3    3    3      F    9   --   9.96422923E+01  9.79304851E+00 -2.77770743E-03  7.81207425E+00
  4    4    4      F    9   --   9.55376920E+01  9.82909914E+00 -3.35007207E-02  7.81032804E+00
  5    5    5      F    9   --   8.75551005E+01  9.78495018E+00  2.72818861E-01  7.81171421E+00
  6    6    6      F    9   --   8.64059005E+01  9.80889933E+00 -3.85054686E-01  7.80903023E+00
  7    7    7      F    9   --   9.97007392E+01  9.82060266E+00 -1.19263767E-02  7.80798115E+00
  8    8    8      F    9   --   9.44795162E+01  9.80329489E+00  8.80457044E-02  7.80800691E+00
  9    9    9      F    9   --   9.01954482E+01  9.80264502E+00 -1.59397562E-01  7.81502805E+00
  10   10   10     F    9   --   1.00816308E+02  9.79362015E+00 -3.78894063E+00  7.81370390E+00
  11   11   11     F    9   --   8.90116350E+01  9.81757855E+00  3.22714331E-02  7.81917704E+00
  12   12   12     F    9   --   9.63885596E+01  9.80005751E+00 -1.35579671E-01  7.81438373E+00
  13   13   13     F    9   --   8.97387951E+01  9.78305540E+00 -3.25450763E-02  7.81679635E+00
  14   14   14     F    9   --   9.10573142E+01  9.80691316E+00 -2.56183910E-02  7.81291025E+00
  15   15   15     F    9   --   1.03006923E+02  9.78401123E+00 -3.04255033E-01  7.81163547E+00
  16   16   16     F    9   --   1.12834928E+02  9.75762388E+00  9.93266856E-01  7.78717986E+00
  17   17   17     F    9   --   1.00901958E+02  9.82464135E+00  2.76736373E+00  7.81437047E+00
  18   18   18     F    9   --   9.62599221E+01  9.80417389E+00  2.87575766E-02  7.81765053E+00
  19   19   19     F    9   --   1.11233900E+02  9.77296397E+00  2.97501473E+00  7.79259996E+00
  20   20   20     F    9   --   9.27050295E+01  9.79211756E+00  5.74251129E-02  7.81277963E+00
  21   21   21     F    9   --   9.41257090E+01  9.82692393E+00  2.44532691E-01  7.81200340E+00
  22   22   22     F    9   --   9.96280478E+01  9.77489472E+00 -1.24347894E+00  7.78828698E+00
  23   23   23     F    9   --   9.74400446E+01  9.77872884E+00 -1.40573706E-01  7.81570037E+00
  24   24   24     F    9   --   1.00889547E+02  9.80484160E+00 -1.80957783E-01  7.80772155E+00
  25   25   25     Zn   30  --   1.10444918E+02  2.84753010E+01  6.45661282E-01  1.12493121E+01
  26   26   26     Zn   30  --   1.09356422E+02  3.14208215E+01  1.07030101E-01  1.12653390E+01
  27   27   27     Zn   30  --   1.15809573E+02  2.89220466E+01  2.47235171E-01  1.14178976E+01
  28   28   28     Zn   30  --   1.15391983E+02  2.95812476E+01 -3.19825675E-01  1.13984797E+01
  29   29   29     Zn   30  --   1.09400736E+02  3.02789495E+01 -9.15806990E-01  1.14451511E+01
  30   30   30     Zn   30  --   1.08744904E+02  2.81778969E+01 -1.44844809E-01  1.12499119E+01
  31   31   31     Zn   30  --   1.13248589E+02  2.83051719E+01 -2.33255276E+00  1.14323648E+01
  32   32   32     Zn   30  --   1.14787590E+02  2.94875922E+01  4.45612559E-01  1.14236049E+01
  33   33   33     Zn   30  --   1.07873394E+02  2.99943986E+01 -5.12846834E-01  1.14291745E+01
  34   34   34     Zn   30  --   1.12847064E+02  2.88169251E+01 -1.08590218E+00  1.14531300E+01
  35   35   35     Zn   30  --   1.14329839E+02  2.92502540E+01 -4.74081096E-02  1.14009438E+01
  36   36   36     Zn   30  --   1.10633940E+02  2.83727727E+01 -1.29135838E-01  1.12577023E+01
  37   37   37     Te   52  --   2.68763190E+02  5.14294879E+01  2.07221358E+00  6.32466960E+00
  38   38   38     Te   52  --   2.73246730E+02  5.08805793E+01  4.77313251E-03  6.61135409E+00
  39   39   39     Te   52  --   2.44733367E+02  5.10994588E+01 -4.57534881E+00  6.11523284E+00
  40   40   40     Te   52  --   2.68923255E+02  5.14030212E+01  3.55254706E+00  6.59499432E+00
  41   41   41     Te   52  --   2.50235878E+02  5.07974831E+01  1.26027142E-01  6.31367345E+00
  42   42   42     Te   52  --   2.43817352E+02  5.14434219E+01 -1.11918118E-01  6.36111931E+00
  43   43   43     Te   52  --   2.62258061E+02  5.75621136E+01 -7.07263707E-01  6.60977516E+00
  44   44   44     Te   52  --   2.71886948E+02  5.10385793E+01  2.50414430E-01  6.60268495E+00
  45   45   45     Te   52  --   2.64738172E+02  5.09766681E+01  1.92946790E+00  6.59890285E+00
  46   46   46     Te   52  --   2.69346899E+02  6.03114988E+01 -3.97067580E+00  6.35211534E+00
  47   47   47     Te   52  --   2.62835843E+02  5.09105282E+01  1.03625121E+00  6.59987871E+00
  48   48   48     Te   52  --   2.53646216E+02  5.08218315E+01  2.41725442E+00  6.35477742E+00
  49   49   49     Te   52  --   2.73043765E+02  5.09187931E+01  2.08861790E-01  6.57489039E+00
  50   50   50     Te   52  --   2.73807636E+02  5.10501678E+01 -1.71345267E-01  6.61112832E+00
  51   51   51     Te   52  --   2.46954604E+02  5.08575152E+01  6.18235783E-01  6.19561382E+00
  52   52   52     Te   52  --   2.36623903E+02  5.08395854E+01 -1.40497488E-02  6.17315756E+00
  53   53   53     Ce   58  --   1.15925284E+02  5.63160647E+01  2.77904472E+00  9.64909273E+00
  54   54   54     Ce   58  --   1.14763519E+02  5.36511331E+01 -8.94859977E-01  9.66403006E+00
  55   55   55     Ce   58  --   1.14988752E+02  5.36858093E+01 -5.36168774E-01  9.64327667E+00
  56   56   56     Ce   58  --   1.13796161E+02  5.37784205E+01  6.62616206E-01  9.66291768E+00
  57   57   57     Ce   58  --   1.14357253E+02  5.37238958E+01  1.57390380E+00  9.66347075E+00
  58   58   58     Ce   58  --   1.18903160E+02  5.37700653E+01 -2.70999062E+00  9.60760695E+00
  59   59   59     Ce   58  --   1.14661620E+02  5.41194361E+01  4.12490130E-01  9.65864880E+00
  60   60   60     Ce   58  --   1.16187732E+02  5.40839250E+01 -1.53972283E+00  9.62490316E+00
------------------------------------------------------------------------------------------------
  Sum                            8.76570749E+03  1.85172997E+03 -5.45936629E-11  5.04000001E+02
```

critic2 took 23.9 s, reading the grids included, with 16 threads (Intel(R) Xeon(R) Processor).

The basins hold 504.000 of the cell's 504 valence electrons, and fill 1298.94 of its 1298.94 Å³. An atom's charge is the valence count that the calculation gives it, less the electrons N in its basin. Its radius is that of a sphere of the basin's volume.

The moments are sums of VASP's spin density in soft-edged spheres round the atoms, as large as can be without overlapping (radii Ce 1.02 Å). They miss the spin between the spheres, so they can lie below VASP's projected moments.

| Site | Atoms | Fractional position | Valence | N | Charge (e) | Volume (Å³) | Radius (Å) | Moment in a sphere (μB) |
| --- | --- | --- | --- | --- | --- | --- | --- | --- |
| Ce1 | 1 | 0.086 0.017 0.685 | 12 | 9.649 | +2.351 | 17.18 | 1.60 | +0.94 |
| Ce2 | 1 | 0.590 0.018 0.810 | 12 | 9.664 | +2.336 | 17.01 | 1.60 | +0.94 |
| Ce3 | 1 | 0.591 0.991 0.066 | 12 | 9.643 | +2.357 | 17.04 | 1.60 | -0.94 |
| Ce4 | 1 | 0.089 0.982 0.446 | 12 | 9.663 | +2.337 | 16.86 | 1.59 | -0.94 |
| Ce5 | 1 | 0.091 0.979 0.198 | 12 | 9.664 | +2.336 | 16.95 | 1.59 | +0.94 |
| Ce6 | 1 | 0.588 0.961 0.330 | 12 | 9.608 | +2.392 | 17.62 | 1.61 | +0.94 |
| Ce7 | 1 | 0.588 0.011 0.563 | 12 | 9.659 | +2.341 | 16.99 | 1.59 | -0.94 |
| Ce8 | 1 | 0.091 0.013 0.940 | 12 | 9.625 | +2.375 | 17.22 | 1.60 | -0.94 |
| Zn1 | 1 | 0.965 0.312 0.723 | 12 | 11.249 | +0.751 | 16.37 | 1.58 | 0.00 |
| Zn2 | 1 | 0.962 0.297 0.444 | 12 | 11.265 | +0.735 | 16.20 | 1.57 | 0.00 |
| Zn3 | 1 | 0.469 0.397 0.817 | 12 | 11.418 | +0.582 | 17.16 | 1.60 | 0.00 |
| Zn4 | 1 | 0.501 0.397 0.531 | 12 | 11.399 | +0.601 | 17.10 | 1.60 | 0.00 |
| Zn5 | 1 | 0.007 0.590 0.745 | 12 | 11.445 | +0.555 | 16.21 | 1.57 | 0.00 |
| Zn6 | 1 | 0.472 0.698 0.569 | 12 | 11.250 | +0.750 | 16.11 | 1.57 | 0.00 |
| Zn7 | 1 | 0.989 0.597 0.178 | 12 | 11.432 | +0.568 | 16.78 | 1.59 | 0.00 |
| Zn8 | 1 | 0.867 0.434 0.978 | 12 | 11.424 | +0.576 | 17.01 | 1.60 | 0.00 |
| Zn9 | 1 | 0.611 0.381 0.231 | 12 | 11.429 | +0.571 | 15.99 | 1.56 | 0.00 |
| Zn10 | 1 | 0.412 0.552 0.032 | 12 | 11.453 | +0.547 | 16.72 | 1.59 | 0.00 |
| Zn11 | 1 | 0.011 0.595 0.460 | 12 | 11.401 | +0.599 | 16.94 | 1.59 | 0.00 |
| Zn12 | 1 | 0.482 0.681 0.287 | 12 | 11.258 | +0.742 | 16.39 | 1.58 | 0.00 |
| Te1 | 1 | 0.157 0.732 0.803 | 6 | 6.325 | -0.325 | 39.83 | 2.12 | 0.00 |
| Te2 | 1 | 0.637 0.602 0.462 | 6 | 6.611 | -0.611 | 40.49 | 2.13 | 0.00 |
| Te3 | 1 | 0.690 0.629 0.917 | 6 | 6.115 | -0.115 | 36.27 | 2.05 | 0.00 |
| Te4 | 1 | 0.635 0.602 0.168 | 6 | 6.595 | -0.595 | 39.85 | 2.12 | 0.00 |
| Te5 | 1 | 0.125 0.394 0.270 | 6 | 6.314 | -0.314 | 37.08 | 2.07 | 0.00 |
| Te6 | 1 | 0.616 0.280 0.989 | 6 | 6.361 | -0.361 | 36.13 | 2.05 | 0.00 |
| Te7 | 1 | 0.611 0.295 0.712 | 6 | 6.610 | -0.610 | 38.86 | 2.10 | 0.00 |
| Te8 | 1 | 0.129 0.388 0.548 | 6 | 6.603 | -0.603 | 40.29 | 2.13 | 0.00 |
| Te9 | 1 | 0.128 0.702 0.280 | 6 | 6.599 | -0.599 | 39.23 | 2.11 | 0.00 |
| Te10 | 1 | 0.163 0.704 0.005 | 6 | 6.352 | -0.352 | 39.91 | 2.12 | 0.00 |
| Te11 | 1 | 0.121 0.706 0.565 | 6 | 6.600 | -0.600 | 38.95 | 2.10 | 0.00 |
| Te12 | 1 | 0.635 0.594 0.741 | 6 | 6.355 | -0.355 | 37.59 | 2.08 | 0.00 |
| Te13 | 1 | 0.107 0.386 0.850 | 6 | 6.575 | -0.575 | 40.46 | 2.13 | 0.00 |
| Te14 | 1 | 0.611 0.287 0.426 | 6 | 6.611 | -0.611 | 40.57 | 2.13 | 0.00 |
| Te15 | 1 | 0.377 0.336 0.113 | 6 | 6.196 | -0.196 | 36.59 | 2.06 | 0.00 |
| Te16 | 1 | 0.899 0.309 0.166 | 6 | 6.173 | -0.173 | 35.06 | 2.03 | 0.00 |
| F1 | 1 | 0.407 0.044 0.182 | 7 | 7.810 | -0.810 | 13.98 | 1.49 | 0.00 |
| F2 | 1 | 0.592 0.899 0.728 | 7 | 7.788 | -0.788 | 16.38 | 1.58 | 0.00 |
| F3 | 1 | 0.904 0.920 0.086 | 7 | 7.812 | -0.812 | 14.77 | 1.52 | 0.00 |
| F4 | 1 | 0.900 0.937 0.593 | 7 | 7.810 | -0.810 | 14.16 | 1.50 | 0.00 |
| F5 | 1 | 0.276 0.943 0.590 | 7 | 7.812 | -0.812 | 12.97 | 1.46 | 0.00 |
| F6 | 1 | 0.275 0.961 0.829 | 7 | 7.809 | -0.809 | 12.80 | 1.45 | 0.00 |
| F7 | 1 | 0.406 0.052 0.412 | 7 | 7.808 | -0.808 | 14.77 | 1.52 | 0.00 |
| F8 | 1 | 0.906 0.951 0.834 | 7 | 7.808 | -0.808 | 14.00 | 1.50 | 0.00 |
| F9 | 1 | 0.778 0.080 0.920 | 7 | 7.815 | -0.815 | 13.37 | 1.47 | 0.00 |
| F10 | 1 | 0.067 0.150 0.769 | 7 | 7.814 | -0.814 | 14.94 | 1.53 | 0.00 |
| F11 | 1 | 0.281 0.897 0.354 | 7 | 7.819 | -0.819 | 13.19 | 1.47 | 0.00 |
| F12 | 1 | 0.402 0.082 0.920 | 7 | 7.814 | -0.814 | 14.28 | 1.51 | 0.00 |
| F13 | 1 | 0.778 0.090 0.655 | 7 | 7.817 | -0.817 | 13.30 | 1.47 | 0.00 |
| F14 | 1 | 0.281 0.924 0.086 | 7 | 7.813 | -0.813 | 13.49 | 1.48 | 0.00 |
| F15 | 1 | 0.067 0.135 0.504 | 7 | 7.812 | -0.812 | 15.26 | 1.54 | 0.00 |
| F16 | 1 | 0.589 0.889 0.970 | 7 | 7.787 | -0.787 | 16.72 | 1.59 | 0.00 |
| F17 | 1 | 0.579 0.843 0.235 | 7 | 7.814 | -0.814 | 14.95 | 1.53 | 0.00 |
| F18 | 1 | 0.903 0.899 0.353 | 7 | 7.818 | -0.818 | 14.26 | 1.50 | 0.00 |
| F19 | 1 | 0.082 0.113 0.039 | 7 | 7.793 | -0.793 | 16.48 | 1.58 | 0.00 |
| F20 | 1 | 0.771 0.039 0.184 | 7 | 7.813 | -0.813 | 13.74 | 1.49 | 0.00 |
| F21 | 1 | 0.773 0.048 0.413 | 7 | 7.812 | -0.812 | 13.95 | 1.49 | 0.00 |
| F22 | 1 | 0.105 0.092 0.284 | 7 | 7.788 | -0.788 | 14.76 | 1.52 | 0.00 |
| F23 | 1 | 0.394 0.091 0.654 | 7 | 7.816 | -0.816 | 14.44 | 1.51 | 0.00 |
| F24 | 1 | 0.574 0.854 0.508 | 7 | 7.808 | -0.808 | 14.95 | 1.53 | 0.00 |

For an error bar the charges were found again in r²SCAN+U with lighter settings: 500 eV, a 2×1×1 mesh, a grid of 108×192×216 points and no rVV10.

```
* Integrated atomic properties
# Integrable properties 1 to 4
# Id   cp   ncp   Name  Z   mult     Volume            Pop             Lap          electrons
  1    1    1      F    9   --   9.44662368E+01  9.79447463E+00  1.93636250E+00  7.81160437E+00
  2    2    2      F    9   --   1.09997029E+02  9.81176937E+00 -3.99590842E-01  7.78785442E+00
  3    3    3      F    9   --   9.96802315E+01  9.74912353E+00 -3.01961758E-01  7.81347213E+00
  4    4    4      F    9   --   9.59999233E+01  9.91838371E+00 -4.37746273E-01  7.81227418E+00
  5    5    5      F    9   --   8.77067400E+01  9.78843826E+00  7.06262388E-02  7.81354313E+00
  6    6    6      F    9   --   8.65085572E+01  9.77701575E+00 -1.09359298E-01  7.81037493E+00
  7    7    7      F    9   --   9.95619858E+01  1.00588878E+01 -6.84308292E-01  7.80925697E+00
  8    8    8      F    9   --   9.45144449E+01  9.79920866E+00 -3.43992229E-01  7.81009390E+00
  9    9    9      F    9   --   9.03069704E+01  9.80661247E+00 -1.93317555E-01  7.81578104E+00
  10   10   10     F    9   --   1.00405715E+02  9.92830438E+00  1.88869350E+00  7.81289728E+00
  11   11   11     F    9   --   8.90013957E+01  9.76484806E+00  1.69159480E-01  7.81969559E+00
  12   12   12     F    9   --   9.62903340E+01  9.76102691E+00 -2.33301466E-01  7.81558190E+00
  13   13   13     F    9   --   8.98625446E+01  9.80864598E+00  3.75692130E-01  7.81825874E+00
  14   14   14     F    9   --   9.09358384E+01  9.75072010E+00 -9.11631708E-01  7.81316720E+00
  15   15   15     F    9   --   1.02473162E+02  9.91862850E+00 -1.18005995E+00  7.81021665E+00
  16   16   16     F    9   --   1.12298335E+02  9.71673523E+00 -6.97577082E+00  7.78750774E+00
  17   17   17     F    9   --   1.00661286E+02  9.79758252E+00 -3.73412514E+00  7.81336417E+00
  18   18   18     F    9   --   9.61887619E+01  9.76072503E+00 -2.67275972E-01  7.81940116E+00
  19   19   19     F    9   --   1.10987882E+02  9.78862337E+00 -1.05679859E+00  7.79265598E+00
  20   20   20     F    9   --   9.28215745E+01  9.76653528E+00 -1.10217288E+00  7.81451368E+00
  21   21   21     F    9   --   9.43928492E+01  9.76386955E+00  8.07065249E+00  7.81370601E+00
  22   22   22     F    9   --   9.91496055E+01  9.74511706E+00 -9.23977761E-01  7.78827209E+00
  23   23   23     F    9   --   9.74692306E+01  9.74926409E+00 -2.93970832E-02  7.81617804E+00
  24   24   24     F    9   --   1.00124086E+02  9.85389977E+00 -2.60375992E+00  7.80620359E+00
  25   25   25     Zn   30  --   1.10600868E+02  3.16851841E+01 -3.07602661E-01  1.12500628E+01
  26   26   26     Zn   30  --   1.09495683E+02  3.31529212E+01 -1.01717226E+01  1.12665487E+01
  27   27   27     Zn   30  --   1.15691530E+02  2.82313644E+01 -5.64638704E-01  1.14156728E+01
  28   28   28     Zn   30  --   1.15289051E+02  2.93592014E+01 -4.18373262E+00  1.13980160E+01
  29   29   29     Zn   30  --   1.09173455E+02  2.95892973E+01  6.05596473E-02  1.14417234E+01
  30   30   30     Zn   30  --   1.08879824E+02  3.56703040E+01 -1.71038160E+00  1.12510504E+01
  31   31   31     Zn   30  --   1.13163681E+02  2.86788478E+01  1.72471989E-01  1.14314362E+01
  32   32   32     Zn   30  --   1.14656700E+02  2.80322713E+01  8.36058600E-03  1.14178313E+01
  33   33   33     Zn   30  --   1.08042930E+02  4.74331562E+01 -2.57021694E+00  1.14249707E+01
  34   34   34     Zn   30  --   1.12482334E+02  2.88660992E+01 -5.32547899E-01  1.14498856E+01
  35   35   35     Zn   30  --   1.14516180E+02  2.83462937E+01  6.75157659E-01  1.14058393E+01
  36   36   36     Zn   30  --   1.11279724E+02  3.40043588E+01 -1.00662929E+00  1.12657497E+01
  37   37   37     Te   52  --   2.69235205E+02  5.07114770E+01 -3.47180165E+00  6.34005028E+00
  38   38   38     Te   52  --   2.72666203E+02  5.09987997E+01 -2.24164360E+00  6.59961310E+00
  39   39   39     Te   52  --   2.45393581E+02  5.03086977E+01 -7.59837059E-02  6.12814483E+00
  40   40   40     Te   52  --   2.68105173E+02  5.04428558E+01  5.45819718E+00  6.57646235E+00
  41   41   41     Te   52  --   2.50447452E+02  5.02583004E+01 -1.54556568E+00  6.31608492E+00
  42   42   42     Te   52  --   2.43797605E+02  5.02761424E+01  5.19757432E-01  6.36483187E+00
  43   43   43     Te   52  --   2.62162254E+02  5.13230116E+01  4.80889706E-01  6.60762786E+00
  44   44   44     Te   52  --   2.71612201E+02  5.10198184E+01 -4.94381396E-01  6.60161533E+00
  45   45   45     Te   52  --   2.64377213E+02  5.10827240E+01  1.22901417E+00  6.58774378E+00
  46   46   46     Te   52  --   2.69931285E+02  5.11853367E+01  3.39113231E+00  6.36238555E+00
  47   47   47     Te   52  --   2.62394324E+02  5.12487192E+01  2.25478046E+00  6.58558838E+00
  48   48   48     Te   52  --   2.54299673E+02  5.11255689E+01 -4.06141347E+00  6.36194830E+00
  49   49   49     Te   52  --   2.73181485E+02  5.05150237E+01 -4.17351903E-01  6.57893196E+00
  50   50   50     Te   52  --   2.73479312E+02  1.97435636E+02  2.21079622E+01  6.61102885E+00
  51   51   51     Te   52  --   2.46765165E+02  5.01425701E+01  2.47292361E-01  6.19840659E+00
  52   52   52     Te   52  --   2.36464630E+02  5.11007963E+01 -1.86588401E+00  6.17729727E+00
  53   53   53     Ce   58  --   1.16176242E+02  5.44559737E+01 -1.01886287E+00  9.64722374E+00
  54   54   54     Ce   58  --   1.15051759E+02  5.39717721E+01  1.37115111E+00  9.66198528E+00
  55   55   55     Ce   58  --   1.15342914E+02  5.41573715E+01  7.22705515E+00  9.64207427E+00
  56   56   56     Ce   58  --   1.13962203E+02  5.30245465E+01  2.12481931E+00  9.65941422E+00
  57   57   57     Ce   58  --   1.14704644E+02  5.61476108E+01  2.75920256E-01  9.66217634E+00
  58   58   58     Ce   58  --   1.19387853E+02  5.27124989E+01  4.06430103E+00  9.60513727E+00
  59   59   59     Ce   58  --   1.14906139E+02  5.34678604E+01 -9.75417140E+00  9.65602218E+00
  60   60   60     Ce   58  --   1.16605935E+02  5.38769264E+01  3.66697423E+00  9.62319226E+00
  61    --   --    ??   --  --   1.80363431E-01  3.57314105E-04 -3.63903639E-01  3.57268538E-04
------------------------------------------------------------------------------------------------
  Sum                            8.76570749E+03  2.00941814E+03 -1.65260583E-11  5.04000006E+02
```

critic2 took 16.8 s, reading the grids included, with 16 threads (AMD EPYC).

Then they were found with those settings in the hybrid HSE06, with no U.

```
       N       E                     dE             d eps       ncg     rms          rms(c)
DAV:   1    -0.362649530356E+03   -0.36265E+03   -0.96355E+00  3984   0.342E+01    0.906E+00
DAV:   2    -0.362908975651E+03   -0.25945E+00   -0.23901E+00  3600   0.616E+00    0.569E+00
DAV:   3    -0.362918108523E+03   -0.91329E-02   -0.24603E-01  4144   0.257E+00    0.430E+00
DAV:   4    -0.362918955040E+03   -0.84652E-03   -0.31863E-02  3920   0.110E+00    0.323E+00
DAV:   5    -0.362918027366E+03    0.92767E-03   -0.39384E-03  1904   0.418E-01    0.241E+00
DAV:   6    -0.362917535935E+03    0.49143E-03   -0.31094E-03  1904   0.209E-01    0.182E+00
DAV:   7    -0.362917507344E+03    0.28591E-04   -0.21550E-03  1744   0.212E-01    0.138E+00
DAV:   8    -0.362917609895E+03   -0.10255E-03   -0.17525E-03  1728   0.220E-01    0.104E+00
DAV:   9    -0.362917818683E+03   -0.20879E-03   -0.18230E-03  1840   0.194E-01    0.795E-01
DAV:  10    -0.362918042264E+03   -0.22358E-03   -0.13380E-03  1696   0.193E-01    0.606E-01
DAV:  11    -0.362918262530E+03   -0.22027E-03   -0.11844E-03  1712   0.175E-01    0.462E-01
DAV:  12    -0.362918482038E+03   -0.21951E-03   -0.10064E-03  1680   0.152E-01    0.355E-01
DAV:  13    -0.362918708307E+03   -0.22627E-03   -0.98481E-04  1760   0.152E-01    0.274E-01
DAV:  14    -0.362918941754E+03   -0.23345E-03   -0.87539E-04  1776   0.123E-01
   1 F= -.36291894E+03 E0= -.36291894E+03  d E =-.809861E-15  mag=    -0.0000
```

```
* Integrated atomic properties
# Integrable properties 1 to 4
# Id   cp   ncp   Name  Z   mult     Volume            Pop             Lap          electrons
  1    1    1      F    9   --   9.45973354E+01  9.80058646E+00  2.02328578E+00  7.81742392E+00
  2    2    2      F    9   --   1.10271411E+02  9.81825362E+00 -1.03535021E+00  7.79424769E+00
  3    3    3      F    9   --   9.98524940E+01  9.75498898E+00 -2.53838882E-01  7.81918269E+00
  4    4    4      F    9   --   9.61784783E+01  9.92450682E+00 -3.82348814E-01  7.81814006E+00
  5    5    5      F    9   --   8.78201901E+01  9.79494531E+00  1.08444004E-01  7.81970080E+00
  6    6    6      F    9   --   8.65857709E+01  9.78268615E+00 -4.42456445E-02  7.81581201E+00
  7    7    7      F    9   --   9.97555947E+01  1.00651810E+01 -6.88022220E-01  7.81532714E+00
  8    8    8      F    9   --   9.46588177E+01  9.80503646E+00 -2.83622360E-01  7.81574025E+00
  9    9    9      F    9   --   9.04205723E+01  9.81280882E+00 -1.49780028E-01  7.82178336E+00
  10   10   10     F    9   --   1.00735124E+02  9.93636108E+00  1.52605604E+00  7.82095205E+00
  11   11   11     F    9   --   8.91729401E+01  9.77173228E+00  1.85271033E-01  7.82625120E+00
  12   12   12     F    9   --   9.64250856E+01  9.76695014E+00 -2.26909981E-01  7.82137254E+00
  13   13   13     F    9   --   9.00264537E+01  9.81531088E+00  3.36600278E-01  7.82467230E+00
  14   14   14     F    9   --   9.10713745E+01  9.75683255E+00 -8.58642768E-01  7.81901085E+00
  15   15   15     F    9   --   1.02861006E+02  9.92680347E+00 -1.06462422E+00  7.81830563E+00
  16   16   16     F    9   --   1.12545029E+02  9.72249249E+00 -6.44640496E+00  7.79323269E+00
  17   17   17     F    9   --   1.00947422E+02  9.80519203E+00 -4.45321472E+00  7.82083543E+00
  18   18   18     F    9   --   9.63180851E+01  9.76729306E+00 -2.54042577E-01  7.82562707E+00
  19   19   19     F    9   --   1.11255377E+02  9.79473728E+00 -8.30808285E-01  7.79871809E+00
  20   20   20     F    9   --   9.29398213E+01  9.77251287E+00 -1.54064788E+00  7.82019227E+00
  21   21   21     F    9   --   9.45322709E+01  9.77032130E+00  1.58047452E+01  7.81977952E+00
  22   22   22     F    9   --   9.93488809E+01  9.75199844E+00 -1.28465283E+00  7.79493775E+00
  23   23   23     F    9   --   9.75917805E+01  9.75574003E+00 -1.42794535E-02  7.82239635E+00
  24   24   24     F    9   --   1.00436211E+02  9.86162997E+00 -2.31169591E+00  7.81378598E+00
  25   25   25     Zn   30  --   1.08676370E+02  3.16483851E+01 -2.85125738E-01  1.12138123E+01
  26   26   26     Zn   30  --   1.07518421E+02  3.31151945E+01 -7.70098635E+00  1.12293819E+01
  27   27   27     Zn   30  --   1.13830251E+02  2.81942214E+01 -5.31053225E-01  1.13790808E+01
  28   28   28     Zn   30  --   1.13654013E+02  2.93254218E+01 -3.36128097E+00  1.13645568E+01
  29   29   29     Zn   30  --   1.07659171E+02  2.95556439E+01  1.50170173E-01  1.14082825E+01
  30   30   30     Zn   30  --   1.06977404E+02  3.56338982E+01 -1.86745894E+00  1.12152720E+01
  31   31   31     Zn   30  --   1.11420221E+02  2.86422500E+01  1.51243063E-01  1.13951654E+01
  32   32   32     Zn   30  --   1.12496042E+02  2.79889992E+01 -4.49327319E-02  1.13750432E+01
  33   33   33     Zn   30  --   1.06436183E+02  4.73959039E+01 -1.09309931E+00  1.13888174E+01
  34   34   34     Zn   30  --   1.10496905E+02  2.88262813E+01 -5.69287260E-01  1.14104630E+01
  35   35   35     Zn   30  --   1.12939567E+02  2.83135904E+01  5.39716363E-01  1.13735741E+01
  36   36   36     Zn   30  --   1.09395575E+02  3.39687605E+01 -1.16389700E+00  1.12307772E+01
  37   37   37     Te   52  --   2.69488087E+02  5.07146632E+01 -3.14456282E+00  6.34330200E+00
  38   38   38     Te   52  --   2.74573299E+02  5.10328431E+01 -2.39218419E+00  6.63366836E+00
  39   39   39     Te   52  --   2.46055939E+02  5.03198604E+01  2.45629721E-01  6.13917791E+00
  40   40   40     Te   52  --   2.69976405E+02  5.04795342E+01  4.16023664E+00  6.61293599E+00
  41   41   41     Te   52  --   2.51587653E+02  5.02844202E+01 -1.44844304E+00  6.34192923E+00
  42   42   42     Te   52  --   2.44618215E+02  5.02943497E+01  5.29340570E-01  6.38299747E+00
  43   43   43     Te   52  --   2.63736133E+02  5.13541215E+01  4.25436419E-01  6.63883020E+00
  44   44   44     Te   52  --   2.73555512E+02  5.10544379E+01 -3.62549300E-01  6.63624402E+00
  45   45   45     Te   52  --   2.66012549E+02  5.11139682E+01  1.28017751E+00  6.61886486E+00
  46   46   46     Te   52  --   2.71268764E+02  5.12106046E+01  3.04437411E+00  6.38759925E+00
  47   47   47     Te   52  --   2.64023472E+02  5.12805075E+01  2.49748695E+00  6.61725550E+00
  48   48   48     Te   52  --   2.55692125E+02  5.11530011E+01 -4.12760937E+00  6.38935604E+00
  49   49   49     Te   52  --   2.75383654E+02  5.05518268E+01 -5.06217938E-01  6.61589222E+00
  50   50   50     Te   52  --   2.75164919E+02  1.97466749E+02  9.28707408E+00  6.64229125E+00
  51   51   51     Te   52  --   2.47698277E+02  5.01559283E+01  2.55143956E-01  6.21187822E+00
  52   52   52     Te   52  --   2.37332936E+02  5.11170780E+01 -1.69557101E+00  6.19360963E+00
  53   53   53     Ce   58  --   1.15584094E+02  5.44388811E+01 -8.04619331E-01  9.63030839E+00
  54   54   54     Ce   58  --   1.14486100E+02  5.39565744E+01  1.80978736E+00  9.64688273E+00
  55   55   55     Ce   58  --   1.14765459E+02  5.41414442E+01  6.94298129E+00  9.62623679E+00
  56   56   56     Ce   58  --   1.13427293E+02  5.30100677E+01  1.99047795E+00  9.64496583E+00
  57   57   57     Ce   58  --   1.14139185E+02  5.61319614E+01  5.70526591E-01  9.64656670E+00
  58   58   58     Ce   58  --   1.18796943E+02  5.26963002E+01  4.38945644E+00  9.58893219E+00
  59   59   59     Ce   58  --   1.14352670E+02  5.34529723E+01 -8.07110328E+00  9.64116473E+00
  60   60   60     Ce   58  --   1.15986017E+02  5.38607681E+01  3.45634520E+00  9.60716876E+00
  61    --   --    ??   --  --   1.54142309E-01  2.92854426E-04 -4.16893181E-01  2.93478262E-04
------------------------------------------------------------------------------------------------
  Sum                            8.76570749E+03  2.00941661E+03  2.22866725E-11  5.04000006E+02
```

The error bar is the root of the sum of the squares of the two changes in each element's mean. It covers the settings and the choice between these two functionals, and not the choice of how to divide space.

| Element | First run (e) | Lighter settings (e) | HSE06 (e) | ± |
| --- | --- | --- | --- | --- |
| Ce | +2.353 | +2.355 | +2.371 | 0.016 |
| Zn | +0.631 | +0.632 | +0.668 | 0.036 |
| Te | -0.437 | -0.437 | -0.463 | 0.026 |
| F | -0.809 | -0.809 | -0.816 | 0.006 |

Hirshfeld's rule divides space otherwise. It shares the density at each point among the atoms in proportion to their free, neutral densities, and usually gives smaller charges. Here it was applied to the smooth valence density of the first run.

```
* Integrated atomic properties
# Integrable properties 1 to 4
# Id   cp   ncp   Name  Z   mult     Volume            Pop             Lap          electrons
  1    1    1      F    9   --   5.97968506E+01  9.22594029E+00 -2.50918716E+00  7.23497859E+00
  2    2    2      F    9   --   6.91807359E+01  9.28755032E+00 -2.27038038E+00  7.26172601E+00
  3    3    3      F    9   --   6.22429033E+01  9.21942817E+00 -2.48999481E+00  7.23759478E+00
  4    4    4      F    9   --   6.07097046E+01  9.25517503E+00 -2.51300370E+00  7.23543412E+00
  5    5    5      F    9   --   5.73072000E+01  9.20460466E+00 -2.56210444E+00  7.23021548E+00
  6    6    6      F    9   --   5.64292966E+01  9.22550452E+00 -2.59695930E+00  7.22435554E+00
  7    7    7      F    9   --   6.18402927E+01  9.25130278E+00 -2.48712964E+00  7.23777649E+00
  8    8    8      F    9   --   6.00937333E+01  9.22667309E+00 -2.53095322E+00  7.23038300E+00
  9    9    9      F    9   --   5.88162226E+01  9.22586188E+00 -2.52091760E+00  7.23726852E+00
  10   10   10     F    9   --   6.17088167E+01  9.21372294E+00 -2.41607993E+00  7.23265551E+00
  11   11   11     F    9   --   5.85034706E+01  9.24157664E+00 -2.51185797E+00  7.24220599E+00
  12   12   12     F    9   --   6.11193488E+01  9.22616215E+00 -2.49297492E+00  7.23961404E+00
  13   13   13     F    9   --   5.87350926E+01  9.20550565E+00 -2.52093839E+00  7.23826790E+00
  14   14   14     F    9   --   5.90916160E+01  9.22954023E+00 -2.53127992E+00  7.23451490E+00
  15   15   15     F    9   --   6.23317509E+01  9.20411528E+00 -2.41057424E+00  7.23062737E+00
  16   16   16     F    9   --   7.03039914E+01  9.23385274E+00 -2.25754837E+00  7.26197279E+00
  17   17   17     F    9   --   6.15937406E+01  9.24224604E+00 -2.43309093E+00  7.23076830E+00
  18   18   18     F    9   --   6.10418002E+01  9.23074727E+00 -2.48502613E+00  7.24336949E+00
  19   19   19     F    9   --   6.97782936E+01  9.24802990E+00 -2.25406194E+00  7.26630429E+00
  20   20   20     F    9   --   5.89524552E+01  9.21299223E+00 -2.53805364E+00  7.23263067E+00
  21   21   21     F    9   --   5.95452527E+01  9.25073691E+00 -2.52395843E+00  7.23483463E+00
  22   22   22     F    9   --   6.40693344E+01  9.24429710E+00 -2.33824763E+00  7.25581257E+00
  23   23   23     F    9   --   6.16838906E+01  9.20695116E+00 -2.47227905E+00  7.24310210E+00
  24   24   24     F    9   --   6.12798040E+01  9.21899807E+00 -2.44396904E+00  7.22062921E+00
  25   25   25     Zn   30  --   1.42767960E+02  2.89693494E+01  3.86241077E-01  1.17130730E+01
  26   26   26     Zn   30  --   1.40714310E+02  3.19024053E+01  3.30201923E-01  1.17150706E+01
  27   27   27     Zn   30  --   1.42701670E+02  2.93370575E+01 -2.39310323E-01  1.17920430E+01
  28   28   28     Zn   30  --   1.45276839E+02  3.00085401E+01 -2.20649254E-01  1.17858642E+01
  29   29   29     Zn   30  --   1.36353455E+02  3.06955673E+01 -3.00074479E-01  1.18187551E+01
  30   30   30     Zn   30  --   1.40980509E+02  2.86614040E+01  3.72661383E-01  1.17017759E+01
  31   31   31     Zn   30  --   1.40326587E+02  2.87144863E+01 -2.59167773E-01  1.17998337E+01
  32   32   32     Zn   30  --   1.39413475E+02  2.98936256E+01 -1.80426084E-01  1.17929193E+01
  33   33   33     Zn   30  --   1.33623438E+02  3.04236798E+01 -2.53029379E-01  1.18176516E+01
  34   34   34     Zn   30  --   1.36944974E+02  2.92191824E+01 -2.53252413E-01  1.18141910E+01
  35   35   35     Zn   30  --   1.44040889E+02  2.96766463E+01 -2.22079166E-01  1.17873630E+01
  36   36   36     Zn   30  --   1.43529373E+02  2.88621274E+01  3.38940345E-01  1.17147299E+01
  37   37   37     Te   52  --   2.40265054E+02  5.11529962E+01 -3.79762489E-02  6.07172764E+00
  38   38   38     Te   52  --   2.34950739E+02  5.03932200E+01  1.48675188E-01  6.16446821E+00
  39   39   39     Te   52  --   2.35974955E+02  5.09475730E+01  2.46367971E-01  5.98675642E+00
  40   40   40     Te   52  --   2.33477715E+02  5.09491919E+01  1.78967133E-01  6.18026768E+00
  41   41   41     Te   52  --   2.30912302E+02  5.05167360E+01  7.97512198E-02  6.05563927E+00
  42   42   42     Te   52  --   2.19194112E+02  5.10722771E+01  1.04131203E-02  6.02029109E+00
  43   43   43     Te   52  --   2.25530802E+02  5.70610597E+01  9.50313634E-02  6.15561430E+00
  44   44   44     Te   52  --   2.35105063E+02  5.05619929E+01  1.95727094E-01  6.16731396E+00
  45   45   45     Te   52  --   2.27414604E+02  5.04769989E+01  1.06044984E-01  6.14591379E+00
  46   46   46     Te   52  --   2.38589197E+02  5.99727651E+01 -1.47156526E-03  6.04055349E+00
  47   47   47     Te   52  --   2.25854898E+02  5.04107824E+01  9.68446405E-02  6.14695571E+00
  48   48   48     Te   52  --   2.31420039E+02  5.04985162E+01  1.52522961E-01  6.06074611E+00
  49   49   49     Te   52  --   2.37768336E+02  5.04601923E+01  1.84593005E-01  6.15495541E+00
  50   50   50     Te   52  --   2.34447754E+02  5.05455755E+01  8.02683290E-02  6.15201796E+00
  51   51   51     Te   52  --   2.28593498E+02  5.06695777E+01  1.59484896E-01  6.02915085E+00
  52   52   52     Te   52  --   2.20406254E+02  5.06528131E+01  2.80963751E-01  6.01176531E+00
  53   53   53     Ce   58  --   2.33275769E+02  5.81129109E+01  7.14362672E+00  1.14358228E+01
  54   54   54     Ce   58  --   2.37773004E+02  5.54455547E+01  7.13814050E+00  1.14469960E+01
  55   55   55     Ce   58  --   2.38893780E+02  5.54808529E+01  7.22445581E+00  1.14297897E+01
  56   56   56     Ce   58  --   2.33155547E+02  5.55836494E+01  7.21436427E+00  1.14569211E+01
  57   57   57     Ce   58  --   2.32613383E+02  5.55237822E+01  7.13880204E+00  1.14511561E+01
  58   58   58     Ce   58  --   2.47493091E+02  5.55494984E+01  7.31807190E+00  1.13846370E+01
  59   59   59     Ce   58  --   2.37638254E+02  5.59194213E+01  7.18557521E+00  1.14481796E+01
  60   60   60     Ce   58  --   2.42130268E+02  5.58764501E+01  7.27127061E+00  1.14120487E+01
------------------------------------------------------------------------------------------------
  Sum                            8.76570749E+03  1.85172997E+03 -3.02418535E-10  5.04000001E+02
```

critic2 took 40.5 s, reading the grids included, with 16 threads (Intel(R) Xeon(R) Processor).

| Element | Valence | Mean N | Hirshfeld charge (e) | Bader charge (e) |
| --- | --- | --- | --- | --- |
| Ce | 12 | 11.433 | +0.567 | +2.353 |
| Zn | 12 | 11.771 | +0.229 | +0.631 |
| Te | 6 | 6.097 | -0.097 | -0.437 |
| F | 7 | 7.239 | -0.239 | -0.809 |

The nominal charges are oxidation states that were assumed with the composition, and not calculated, so they need not be this structure's. Against them the mean Bader charges are Ce +2.35 for +4 (59%), Zn +0.63 for +2 (32%), Te -0.44 for -2 (22%) and F -0.81 for -1 (81%).

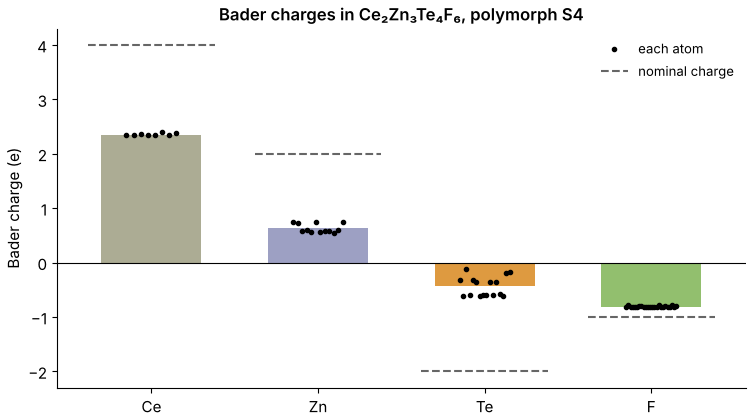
The Bader charge of each atom (dots) and each element's mean (bars), with the assumed nominal charges (dashed).

Neighbours are pairs with no third atom in the sphere that they span, and within 1.2 times either atom's nearest distance, with each distance scaled by the two covalent radii. A contact with under a fifth of the density of the densest one between the same elements is left out, as is one whose line dips twice. Along each pair's straight line the density of all electrons was interpolated, and its least value found. That lies close to the bond critical point of an unbent bond. It is low where closed shells touch, and higher where electrons are shared. Its place divides the distance into two radii.

| Pair | Distance (Å) | In the cell | Least density (e/Å³) | First radius (Å) | Second radius (Å) |
| --- | --- | --- | --- | --- | --- |
| Zn6–F24 | 2.040 | 1 | 0.435 | 1.00 | 1.04 |
| Zn2–F15 | 2.087 | 1 | 0.388 | 1.02 | 1.06 |
| Zn1–F10 | 2.089 | 1 | 0.386 | 1.02 | 1.07 |
| Zn12–F17 | 2.092 | 1 | 0.383 | 1.03 | 1.07 |
| Te16–Te5 | 2.773 | 1 | 0.451 | 1.36 | 1.41 |
| Te15–Te6 | 2.808 | 1 | 0.428 | 1.38 | 1.43 |
| Te12–Te3 | 2.837 | 1 | 0.406 | 1.45 | 1.39 |
| Te1–Te10 | 2.845 | 1 | 0.393 | 1.39 | 1.45 |
| Te15–Te5 | 3.261 | 1 | 0.182 | 1.57 | 1.70 |
| Zn6–Te11 | 2.563 | 1 | 0.433 | 1.13 | 1.44 |
| Zn10–Te3 | 2.580 | 1 | 0.423 | 1.14 | 1.44 |
| Zn2–Te14 | 2.588 | 1 | 0.417 | 1.14 | 1.45 |
| Zn5–Te1 | 2.591 | 1 | 0.403 | 1.14 | 1.45 |
| Zn10–Te10 | 2.592 | 1 | 0.412 | 1.14 | 1.45 |
| Zn7–Te4 | 2.593 | 1 | 0.403 | 1.14 | 1.45 |
| Zn12–Te9 | 2.594 | 1 | 0.410 | 1.14 | 1.45 |
| Zn3–Te7 | 2.607 | 1 | 0.398 | 1.15 | 1.46 |
| Zn5–Te13 | 2.607 | 1 | 0.396 | 1.15 | 1.46 |
| Zn12–Te4 | 2.607 | 1 | 0.393 | 1.15 | 1.46 |
| Zn1–Te7 | 2.609 | 1 | 0.400 | 1.15 | 1.46 |
| Zn4–Te7 | 2.609 | 1 | 0.396 | 1.15 | 1.46 |
| Zn4–Te14 | 2.613 | 1 | 0.392 | 1.15 | 1.46 |
| Zn2–Te8 | 2.615 | 1 | 0.392 | 1.15 | 1.46 |
| Zn11–Te9 | 2.616 | 1 | 0.392 | 1.15 | 1.46 |
| Zn8–Te16 | 2.617 | 1 | 0.390 | 1.15 | 1.47 |
| Zn9–Te16 | 2.618 | 1 | 0.400 | 1.13 | 1.49 |
| Zn3–Te6 | 2.620 | 1 | 0.389 | 1.13 | 1.49 |
| Zn5–Te11 | 2.623 | 1 | 0.383 | 1.15 | 1.47 |
| Zn7–Te9 | 2.623 | 1 | 0.386 | 1.15 | 1.47 |
| Zn10–Te15 | 2.630 | 1 | 0.392 | 1.16 | 1.47 |
| Zn12–Te2 | 2.631 | 1 | 0.379 | 1.13 | 1.50 |
| Zn11–Te11 | 2.635 | 1 | 0.376 | 1.13 | 1.50 |
| Zn9–Te14 | 2.640 | 1 | 0.374 | 1.14 | 1.50 |
| Zn1–Te13 | 2.641 | 1 | 0.375 | 1.16 | 1.48 |
| Zn6–Te2 | 2.642 | 1 | 0.375 | 1.14 | 1.51 |
| Zn11–Te8 | 2.645 | 1 | 0.372 | 1.14 | 1.51 |
| Zn2–Te5 | 2.649 | 1 | 0.367 | 1.14 | 1.51 |
| Zn6–Te12 | 2.650 | 1 | 0.355 | 1.17 | 1.48 |
| Zn7–Te5 | 2.651 | 1 | 0.370 | 1.14 | 1.51 |
| Zn1–Te8 | 2.655 | 1 | 0.363 | 1.14 | 1.51 |
| Zn8–Te3 | 2.669 | 1 | 0.375 | 1.15 | 1.52 |
| Zn9–Te4 | 2.683 | 1 | 0.345 | 1.15 | 1.53 |
| Zn3–Te13 | 2.684 | 1 | 0.344 | 1.15 | 1.53 |
| Zn4–Te2 | 2.684 | 1 | 0.345 | 1.15 | 1.53 |
| Zn9–Te15 | 2.685 | 1 | 0.352 | 1.15 | 1.53 |
| Zn3–Te12 | 2.686 | 1 | 0.348 | 1.15 | 1.53 |
| Zn7–Te10 | 2.697 | 1 | 0.326 | 1.19 | 1.51 |
| Zn8–Te6 | 2.707 | 1 | 0.333 | 1.16 | 1.54 |
| Zn5–Te12 | 2.716 | 1 | 0.327 | 1.17 | 1.55 |
| Zn4–Te8 | 2.722 | 1 | 0.320 | 1.17 | 1.55 |
| Zn11–Te2 | 2.727 | 1 | 0.317 | 1.17 | 1.55 |
| Zn8–Te13 | 2.813 | 1 | 0.271 | 1.21 | 1.60 |
| Zn10–Te4 | 2.854 | 1 | 0.243 | 1.23 | 1.63 |
| Ce4–F22 | 2.252 | 1 | 0.506 | 1.24 | 1.01 |
| Ce7–F2 | 2.290 | 1 | 0.466 | 1.26 | 1.03 |
| Ce3–F16 | 2.292 | 1 | 0.463 | 1.26 | 1.03 |
| Ce8–F19 | 2.303 | 1 | 0.448 | 1.27 | 1.04 |
| Ce5–F22 | 2.310 | 1 | 0.435 | 1.27 | 1.04 |
| Ce2–F16 | 2.311 | 1 | 0.440 | 1.27 | 1.04 |
| Ce2–F2 | 2.315 | 1 | 0.433 | 1.27 | 1.04 |
| Ce5–F19 | 2.322 | 1 | 0.430 | 1.28 | 1.04 |
| Ce6–F11 | 2.378 | 1 | 0.378 | 1.31 | 1.07 |
| Ce6–F20 | 2.396 | 1 | 0.357 | 1.32 | 1.08 |
| Ce6–F7 | 2.399 | 1 | 0.356 | 1.32 | 1.08 |
| Ce1–F6 | 2.402 | 1 | 0.349 | 1.32 | 1.08 |
| Ce1–F8 | 2.404 | 1 | 0.350 | 1.32 | 1.08 |
| Ce1–F13 | 2.405 | 1 | 0.351 | 1.32 | 1.08 |
| Ce2–F6 | 2.405 | 1 | 0.345 | 1.32 | 1.08 |
| Ce8–F6 | 2.405 | 1 | 0.347 | 1.32 | 1.08 |
| Ce3–F14 | 2.409 | 1 | 0.346 | 1.32 | 1.08 |
| Ce6–F21 | 2.409 | 1 | 0.345 | 1.32 | 1.08 |
| Ce6–F18 | 2.411 | 1 | 0.344 | 1.33 | 1.08 |
| Ce1–F5 | 2.412 | 1 | 0.341 | 1.33 | 1.09 |
| Ce8–F9 | 2.412 | 1 | 0.342 | 1.33 | 1.09 |
| Ce4–F5 | 2.413 | 1 | 0.340 | 1.33 | 1.09 |
| Ce6–F1 | 2.416 | 1 | 0.341 | 1.33 | 1.09 |
| Ce8–F3 | 2.428 | 1 | 0.332 | 1.34 | 1.09 |
| Ce7–F5 | 2.430 | 1 | 0.325 | 1.34 | 1.09 |
| Ce7–F23 | 2.430 | 1 | 0.331 | 1.34 | 1.09 |
| Ce4–F4 | 2.431 | 1 | 0.329 | 1.34 | 1.09 |
| Ce1–F23 | 2.432 | 1 | 0.326 | 1.34 | 1.09 |
| Ce2–F8 | 2.433 | 1 | 0.323 | 1.34 | 1.09 |
| Ce3–F3 | 2.434 | 1 | 0.324 | 1.34 | 1.10 |
| Ce8–F12 | 2.434 | 1 | 0.329 | 1.34 | 1.10 |
| Ce4–F21 | 2.435 | 1 | 0.319 | 1.34 | 1.10 |
| Ce1–F4 | 2.436 | 1 | 0.322 | 1.34 | 1.10 |
| Ce3–F9 | 2.436 | 1 | 0.325 | 1.34 | 1.10 |
| Ce8–F14 | 2.439 | 1 | 0.320 | 1.34 | 1.10 |
| Ce3–F12 | 2.440 | 1 | 0.322 | 1.34 | 1.10 |
| Ce5–F20 | 2.441 | 1 | 0.317 | 1.34 | 1.10 |
| Ce7–F4 | 2.441 | 1 | 0.319 | 1.34 | 1.10 |
| Ce6–F17 | 2.445 | 1 | 0.316 | 1.34 | 1.10 |
| Ce6–F24 | 2.445 | 1 | 0.316 | 1.34 | 1.10 |
| Ce7–F13 | 2.448 | 1 | 0.315 | 1.35 | 1.10 |
| Ce5–F1 | 2.451 | 1 | 0.310 | 1.35 | 1.10 |
| Ce8–F8 | 2.456 | 1 | 0.308 | 1.35 | 1.11 |
| Ce3–F20 | 2.460 | 1 | 0.305 | 1.35 | 1.11 |
| Ce5–F14 | 2.460 | 1 | 0.307 | 1.35 | 1.11 |
| Ce8–F10 | 2.467 | 1 | 0.300 | 1.36 | 1.11 |
| Ce3–F1 | 2.468 | 1 | 0.300 | 1.36 | 1.11 |
| Ce7–F7 | 2.470 | 1 | 0.299 | 1.36 | 1.11 |
| Ce7–F21 | 2.474 | 1 | 0.294 | 1.36 | 1.11 |
| Ce4–F15 | 2.475 | 1 | 0.291 | 1.36 | 1.11 |
| Ce4–F7 | 2.479 | 1 | 0.292 | 1.36 | 1.12 |
| Ce4–F18 | 2.479 | 1 | 0.292 | 1.36 | 1.12 |
| Ce3–F17 | 2.488 | 1 | 0.282 | 1.37 | 1.12 |
| Ce4–F11 | 2.488 | 1 | 0.286 | 1.37 | 1.12 |
| Ce7–F24 | 2.501 | 1 | 0.270 | 1.38 | 1.13 |
| Ce2–F13 | 2.503 | 1 | 0.276 | 1.38 | 1.13 |
| Ce2–F12 | 2.504 | 1 | 0.276 | 1.38 | 1.13 |
| Ce5–F3 | 2.504 | 1 | 0.277 | 1.38 | 1.13 |
| Ce1–F15 | 2.505 | 1 | 0.273 | 1.38 | 1.13 |
| Ce5–F18 | 2.505 | 1 | 0.274 | 1.38 | 1.13 |
| Ce1–F10 | 2.507 | 1 | 0.272 | 1.38 | 1.13 |
| Ce2–F9 | 2.508 | 1 | 0.273 | 1.38 | 1.13 |
| Ce5–F11 | 2.536 | 1 | 0.254 | 1.39 | 1.14 |
| Ce2–F23 | 2.554 | 1 | 0.244 | 1.38 | 1.17 |
| Ce2–Te7 | 3.354 | 1 | 0.164 | 1.58 | 1.78 |
| Ce5–Te9 | 3.356 | 1 | 0.164 | 1.58 | 1.78 |
| Ce4–Te11 | 3.364 | 1 | 0.157 | 1.58 | 1.78 |
| Ce7–Te14 | 3.388 | 1 | 0.154 | 1.59 | 1.80 |
| Ce1–Te1 | 3.488 | 1 | 0.130 | 1.60 | 1.88 |
| Ce3–Te6 | 3.520 | 1 | 0.114 | 1.62 | 1.90 |
| Ce8–Te10 | 3.819 | 1 | 0.061 | 1.76 | 2.06 |

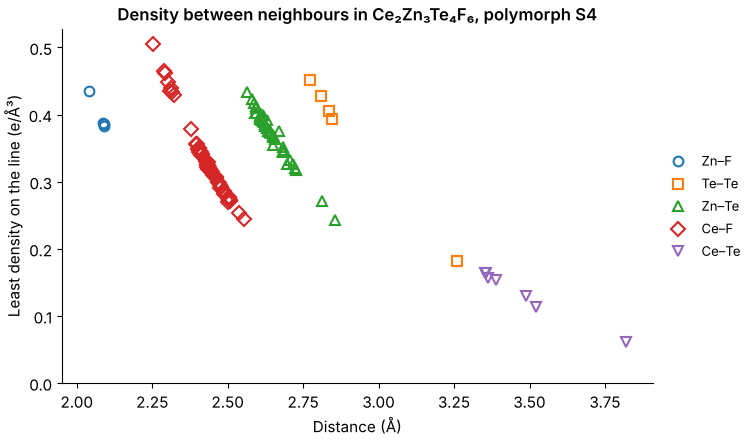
The least electron density on the straight line between each pair of neighbours, against their distance.

This is the density in e/Å³ along the densest contact of each pair of elements, against the share of the way from the first atom to the second.

| Share | Zn–F, 2.04 Å | Te–Te, 2.77 Å | Zn–Te, 2.56 Å | Ce–F, 2.25 Å | Ce–Te, 3.35 Å |
| --- | --- | --- | --- | --- | --- |
| 0.15 | 40 | 22.7 | 21.7 | 46.1 | 9.98 |
| 0.20 | 17.8 | 7.92 | 6.97 | 15.6 | 3.27 |
| 0.25 | 7.17 | 2.64 | 2.38 | 5.46 | 1.68 |
| 0.30 | 2.97 | 1.16 | 1.01 | 2.88 | 0.839 |
| 0.35 | 1.35 | 0.719 | 0.583 | 1.86 | 0.412 |
| 0.40 | 0.718 | 0.55 | 0.456 | 1.22 | 0.226 |
| 0.45 | 0.483 | 0.475 | 0.435 | 0.798 | 0.167 |
| 0.50 | 0.436 | 0.451 | 0.47 | 0.572 | 0.175 |
| 0.55 | 0.513 | 0.467 | 0.548 | 0.506 | 0.224 |
| 0.60 | 0.73 | 0.535 | 0.684 | 0.591 | 0.314 |
| 0.65 | 1.16 | 0.699 | 0.953 | 0.872 | 0.456 |
| 0.70 | 1.95 | 1.14 | 1.66 | 1.47 | 0.691 |
| 0.75 | 3.33 | 2.63 | 3.94 | 2.6 | 1.21 |
| 0.80 | 5.67 | 7.93 | 11.2 | 4.67 | 3.17 |
| 0.85 | 9.11 | 22.7 | 27.3 | 8.1 | 12 |

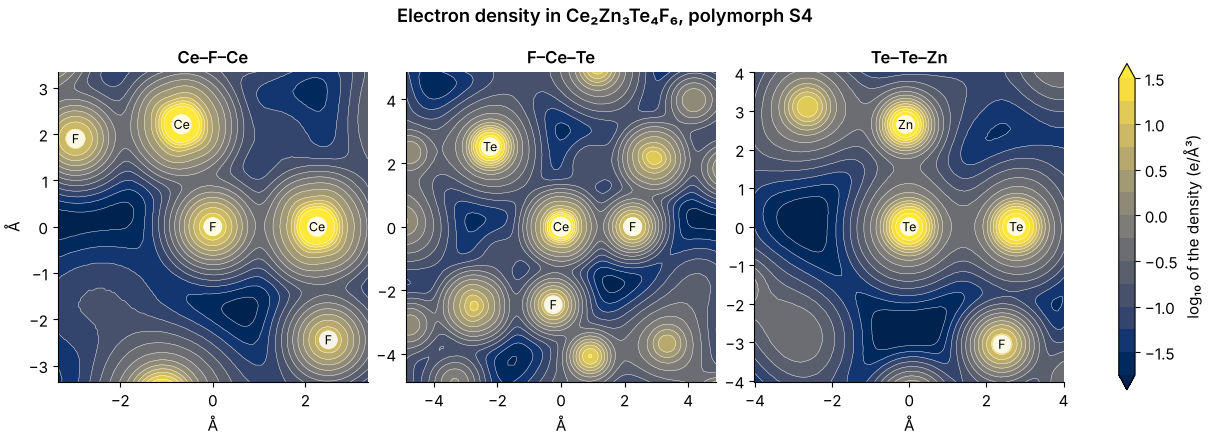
The density of all electrons in planes through Ce–F–Ce, F–Ce–Te and Te–Te–Zn, with contours a quarter of a decade apart. Atoms within 0.35 Å of a plane are labelled.

The electron localisation function, ELF, is near 1 where electrons pair, 0.5 in a uniform gas, and near 0 between closed shells. It was found from the smooth valence orbitals, as the mean of the two spins', on a grid of 48×80×90 points, so it is only qualitative near a nucleus, and means nothing inside the cores. These are its values along the same lines.

| Share | Zn–F | Te–Te | Zn–Te | Ce–F | Ce–Te |
| --- | --- | --- | --- | --- | --- |
| 0.25 | 0.04 | 0.69 | 0.14 | 0.82 | 0.87 |
| 0.30 | 0.09 | 0.74 | 0.21 | 0.87 | 0.78 |
| 0.35 | 0.12 | 0.77 | 0.23 | 0.86 | 0.53 |
| 0.40 | 0.12 | 0.78 | 0.31 | 0.77 | 0.20 |
| 0.45 | 0.10 | 0.78 | 0.54 | 0.52 | 0.16 |
| 0.50 | 0.12 | 0.77 | 0.75 | 0.24 | 0.39 |
| 0.55 | 0.27 | 0.76 | 0.84 | 0.17 | 0.74 |
| 0.60 | 0.53 | 0.75 | 0.86 | 0.28 | 0.90 |
| 0.65 | 0.74 | 0.73 | 0.85 | 0.55 | 0.93 |
| 0.70 | 0.82 | 0.70 | 0.82 | 0.76 | 0.93 |
| 0.75 | 0.82 | 0.66 | 0.76 | 0.82 | 0.91 |

| Pair | Mean ELF where the density is least |
| --- | --- |
| Zn–F | 0.10 |
| Te–Te | 0.65 |
| Zn–Te | 0.42 |
| Ce–F | 0.10 |
| Ce–Te | 0.16 |

Its maxima above 0.6 that lie over 0.45 Å from every nucleus mark bonding pairs, lone pairs, or the closed outer shell of an anion or a cation. One this close to a heavy atom can lie inside its core. In a void with almost no density the function is unreliable. Those over 0.5 Å beyond the nearest atom's covalent radius aren't listed. This is the highest beside each site.

| Nearest site | ELF | Fractional position | Distance (Å) | Next nearest | Its distance (Å) |
| --- | --- | --- | --- | --- | --- |
| Te3 | 0.95 | 0.729 0.712 0.900 | 1.07 | F2 | 2.92 |
| Te16 | 0.95 | 0.958 0.238 0.167 | 1.03 | F22 | 2.27 |
| Te1 | 0.94 | 0.292 0.700 0.800 | 1.08 | Zn5 | 2.84 |
| Te15 | 0.94 | 0.271 0.288 0.111 | 1.01 | Te16 | 2.87 |
| Te10 | 0.94 | 0.208 0.788 0.000 | 1.12 | F14 | 2.63 |
| Te6 | 0.94 | 0.604 0.188 0.022 | 1.12 | Ce3 | 2.41 |
| Te9 | 0.93 | 0.083 0.788 0.256 | 1.08 | Ce5 | 2.31 |
| Te7 | 0.93 | 0.583 0.200 0.744 | 1.17 | Ce2 | 2.20 |
| Te14 | 0.93 | 0.562 0.200 0.467 | 1.12 | Ce7 | 2.33 |
| Te11 | 0.93 | 0.062 0.788 0.533 | 1.07 | Ce4 | 2.38 |
| Te5 | 0.92 | 0.250 0.362 0.267 | 1.01 | Te15 | 2.59 |
| Te12 | 0.91 | 0.771 0.575 0.733 | 1.03 | Zn5 | 1.76 |
| Ce7 | 0.91 | 0.583 0.950 0.578 | 0.75 | F24 | 1.92 |
| Ce3 | 0.91 | 0.583 0.925 0.100 | 0.81 | F17 | 1.86 |
| Ce6 | 0.91 | 0.604 0.025 0.322 | 0.82 | F21 | 1.93 |
| Ce1 | 0.91 | 0.062 0.075 0.644 | 0.78 | F15 | 1.90 |
| Ce5 | 0.91 | 0.083 0.038 0.189 | 0.73 | F22 | 1.82 |
| Ce2 | 0.90 | 0.688 0.038 0.789 | 0.78 | F8 | 1.91 |
| Ce4 | 0.90 | 0.125 0.038 0.433 | 0.73 | F15 | 1.99 |
| Te13 | 0.90 | 0.104 0.312 0.911 | 1.04 | F19 | 2.57 |
| Ce8 | 0.90 | 0.000 0.988 0.967 | 0.78 | F3 | 1.77 |
| Te4 | 0.90 | 0.625 0.675 0.111 | 1.00 | F16 | 2.77 |
| Te2 | 0.89 | 0.771 0.600 0.467 | 0.98 | Zn11 | 1.75 |
| Te8 | 0.89 | 0.271 0.388 0.544 | 1.04 | Zn4 | 1.69 |
| F24 | 0.85 | 0.646 0.838 0.511 | 0.56 | Zn6 | 2.13 |
| F12 | 0.85 | 0.417 0.125 0.911 | 0.53 | Ce3 | 2.60 |
| F23 | 0.85 | 0.396 0.138 0.633 | 0.57 | Ce7 | 2.65 |
| F9 | 0.85 | 0.771 0.125 0.911 | 0.55 | Ce3 | 2.63 |
| F3 | 0.85 | 0.917 0.875 0.100 | 0.55 | Ce8 | 2.67 |
| F11 | 0.85 | 0.271 0.850 0.367 | 0.57 | Ce6 | 2.69 |
| F16 | 0.85 | 0.625 0.850 0.978 | 0.54 | Ce2 | 2.60 |
| F19 | 0.85 | 0.042 0.150 0.033 | 0.55 | Ce5 | 2.61 |
| F13 | 0.85 | 0.771 0.138 0.633 | 0.58 | Ce7 | 2.65 |
| F15 | 0.85 | 0.146 0.138 0.500 | 0.58 | Zn2 | 2.33 |
| F22 | 0.85 | 0.104 0.138 0.267 | 0.54 | Te16 | 2.62 |
| F17 | 0.85 | 0.646 0.825 0.233 | 0.55 | Zn12 | 2.12 |
| F2 | 0.85 | 0.562 0.862 0.756 | 0.54 | Ce2 | 2.47 |
| F4 | 0.85 | 0.875 0.900 0.622 | 0.55 | Ce7 | 2.50 |
| F1 | 0.85 | 0.417 0.088 0.167 | 0.53 | Ce3 | 2.61 |
| F10 | 0.85 | 0.146 0.150 0.767 | 0.58 | Zn1 | 2.36 |
| F5 | 0.85 | 0.292 0.900 0.611 | 0.54 | Ce7 | 2.56 |
| F18 | 0.85 | 0.938 0.862 0.356 | 0.52 | Ce5 | 2.49 |
| F7 | 0.85 | 0.417 0.088 0.378 | 0.54 | Ce6 | 2.39 |
| F14 | 0.85 | 0.271 0.888 0.078 | 0.55 | Ce8 | 2.43 |
| F8 | 0.84 | 0.875 0.912 0.856 | 0.53 | Ce2 | 2.43 |
| F21 | 0.84 | 0.750 0.088 0.389 | 0.52 | Ce6 | 2.48 |
| F20 | 0.84 | 0.771 0.088 0.167 | 0.58 | Ce3 | 2.66 |
| F6 | 0.84 | 0.312 0.925 0.833 | 0.53 | Ce2 | 2.33 |

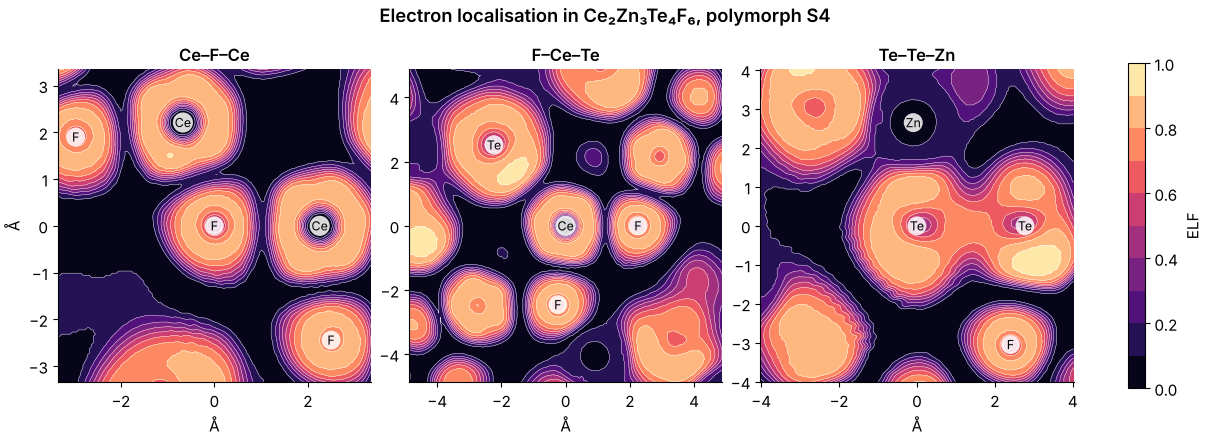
The electron localisation function of the valence electrons in planes through Ce–F–Ce, F–Ce–Te and Te–Te–Zn. Atoms within 0.35 Å of a plane are labelled, and values inside their cores mean nothing. Any specks or ragged edges where the density is low are numerical noise.

VASP averages an electron's electrostatic energy in the smooth density over a small sphere round each nucleus. Between atoms of one element, a lower energy tends to bind the core electrons more tightly. It isn't a core level, which also feels exchange and correlation, and the true shape of the atom's own shells inside its sphere. So calculated core levels can split by more or less. These are VASP's values in eV, with the atoms in order of atomic number.

```
 average (electrostatic) potential at core
       1-118.6166       2-118.0414       3-118.5350       4-118.5979       5-118.8124
       6-118.8418       7-118.5589       8-118.6430       9-118.5707      10-118.7090
      11-118.5537      12-118.4840      13-118.6283      14-118.6154      15-118.7096
      16-118.0602      17-118.7926      18-118.5191      19-118.0731      20-118.7651
      21-118.7185      22-118.2182      23-118.4497      24-119.0052      25 -69.6094
      26 -69.6138      27 -69.6640      28 -69.6037      29 -69.5467      30 -69.7895
      31 -69.5984      32 -69.7198      33 -69.4376      34 -69.5774      35 -69.6179
      36 -69.6126      37 -94.1961      38 -94.6074      39 -94.9729      40 -94.3133
      41 -94.8492      42 -94.6539      43 -94.1599      44 -94.5365      45 -94.2040
      46 -94.5972      47 -94.2539      48 -95.0519      49 -94.5496      50 -94.2129
      51 -94.7567      52 -94.6994      53 -88.2738      54 -87.9621      55 -88.1112
      56 -88.0258      57 -88.0079      58 -88.3241      59 -88.0991      60 -88.1321
```

| Site | Energy at the core (eV) | Below the element's mean (eV) | Madelung potential of the Bader charges (V) | Of the nominal charges (V) |
| --- | --- | --- | --- | --- |
| Ce1 | -88.274 | +0.16 | -19.13 | -21.84 |
| Ce2 | -87.962 | -0.15 | -19.31 | -23.45 |
| Ce3 | -88.111 | -0.01 | -19.48 | -24.28 |
| Ce4 | -88.026 | -0.09 | -19.18 | -21.36 |
| Ce5 | -88.008 | -0.11 | -19.30 | -23.66 |
| Ce6 | -88.324 | +0.21 | -19.42 | -20.97 |
| Ce7 | -88.099 | -0.02 | -19.11 | -21.01 |
| Ce8 | -88.132 | +0.02 | -19.66 | -24.13 |
| Zn1 | -69.609 | -0.01 | -7.54 | -16.62 |
| Zn2 | -69.614 | 0.00 | -7.31 | -17.52 |
| Zn3 | -69.664 | +0.05 | -5.43 | -24.31 |
| Zn4 | -69.604 | -0.01 | -5.83 | -17.36 |
| Zn5 | -69.547 | -0.07 | -5.09 | -24.78 |
| Zn6 | -69.790 | +0.17 | -7.45 | -17.14 |
| Zn7 | -69.598 | -0.02 | -5.47 | -25.51 |
| Zn8 | -69.720 | +0.10 | -4.55 | -30.13 |
| Zn9 | -69.438 | -0.18 | -4.90 | -26.42 |
| Zn10 | -69.577 | -0.04 | -4.61 | -30.99 |
| Zn11 | -69.618 | 0.00 | -5.75 | -17.14 |
| Zn12 | -69.613 | 0.00 | -7.66 | -17.27 |
| Te1 | -94.196 | -0.34 | +0.97 | +4.49 |
| Te2 | -94.607 | +0.07 | +5.21 | +18.87 |
| Te3 | -94.973 | +0.43 | +0.26 | +1.03 |
| Te4 | -94.313 | -0.23 | +4.52 | +10.44 |
| Te5 | -94.849 | +0.31 | +2.03 | +5.18 |
| Te6 | -94.654 | +0.12 | +1.96 | +5.51 |
| Te7 | -94.160 | -0.38 | +4.76 | +18.40 |
| Te8 | -94.537 | 0.00 | +5.05 | +18.74 |
| Te9 | -94.204 | -0.33 | +4.56 | +17.79 |
| Te10 | -94.597 | +0.06 | +1.44 | +4.43 |
| Te11 | -94.254 | -0.28 | +4.74 | +18.02 |
| Te12 | -95.052 | +0.51 | +2.84 | +7.97 |
| Te13 | -94.550 | +0.01 | +4.46 | +11.01 |
| Te14 | -94.213 | -0.33 | +4.81 | +17.32 |
| Te15 | -94.757 | +0.22 | +0.56 | +0.55 |
| Te16 | -94.699 | +0.16 | +0.46 | +2.50 |
| F1 | -118.617 | +0.05 | +9.77 | +19.91 |
| F2 | -118.041 | -0.52 | +8.50 | +16.92 |
| F3 | -118.535 | -0.03 | +9.87 | +21.09 |
| F4 | -118.598 | +0.03 | +10.18 | +23.48 |
| F5 | -118.812 | +0.25 | +10.36 | +23.73 |
| F6 | -118.842 | +0.28 | +10.12 | +20.65 |
| F7 | -118.559 | 0.00 | +9.91 | +23.20 |
| F8 | -118.643 | +0.08 | +9.91 | +20.29 |
| F9 | -118.571 | +0.01 | +9.92 | +20.93 |
| F10 | -118.709 | +0.15 | +9.14 | +21.82 |
| F11 | -118.554 | -0.01 | +10.23 | +24.36 |
| F12 | -118.484 | -0.08 | +9.80 | +20.57 |
| F13 | -118.628 | +0.06 | +10.35 | +24.84 |
| F14 | -118.615 | +0.05 | +9.99 | +21.28 |
| F15 | -118.710 | +0.15 | +9.16 | +22.22 |
| F16 | -118.060 | -0.50 | +8.38 | +16.14 |
| F17 | -118.793 | +0.23 | +9.37 | +22.07 |
| F18 | -118.519 | -0.04 | +10.17 | +24.02 |
| F19 | -118.073 | -0.49 | +8.48 | +15.52 |
| F20 | -118.765 | +0.20 | +10.14 | +20.55 |
| F21 | -118.719 | +0.16 | +10.29 | +23.86 |
| F22 | -118.218 | -0.35 | +8.52 | +16.28 |
| F23 | -118.450 | -0.11 | +9.94 | +23.73 |
| F24 | -119.005 | +0.44 | +9.52 | +23.03 |

The Madelung potentials are Ewald sums over point charges at the other nuclei. A higher one binds electrons more tightly, but it leaves out the atom's own charge and the shapes of its neighbours, so it need not follow small shifts. Their energy, E = ½ Σ qV, is -5.20 eV per atom with the Bader charges and -17.40 with the nominal ones.

## Thermal expansion and heat capacity of polymorph S4

The phonons here are calculated in the learned interatomic potential that was used for the structure search.

A harmonic crystal doesn't expand. A real one does because its frequencies change with strain, so that straining it can lower the phonons' free energy at the cost of some elastic energy. Two routes are taken. The first expands to first order about the static structure, which gives every direction. The second finds the least of the free energy over several volumes, which also gives the bulk modulus against temperature, but it keeps the static shape of the cell at each volume. Neither includes the change of frequency that the phonons' own amplitudes bring.

### Polymorph S4

The structure (P1, 60 atoms) was taken from DFT and relaxed again in the learned potential, since phonons need a structure at rest in the forces that are used. Its volume went from 21.649 to 21.563 Å³ per atom, a change of −0.4%, and the furthest that an atom moved within the cell was 0.085 Å. The conventional cell is then a = 7.258, b = 13.099 and c = 14.809 Å, with α = 66.8°, β = 89.8° and γ = 89.5°.

The force constants come from moving each of the 60 atoms of the primitive cell by ±0.02 Å along three axes, in a supercell of 1980 atoms whose shortest repeat is 36.8 Å. On a mesh of 10×6×6 wave vectors, which avoids Γ, the frequencies reach 13.17 THz and average 5.49 THz. The lowest is 0.17 THz, so none is imaginary.

The mesh's modes are spread as follows, per atom of the crystal. Each mode is divided among the elements by their shares of its kinetic energy.

| Frequency (THz) | All | F | Zn | Te | Ce |
| --- | --- | --- | --- | --- | --- |
| 0.00 to 0.44 | 0.0028 | 0.0003 | 0.0005 | 0.0014 | 0.0006 |
| 0.44 to 0.88 | 0.0319 | 0.0021 | 0.0066 | 0.0175 | 0.0056 |
| 0.88 to 1.32 | 0.1311 | 0.0055 | 0.0327 | 0.0757 | 0.0172 |
| 1.32 to 1.76 | 0.2106 | 0.0089 | 0.0566 | 0.1111 | 0.0341 |
| 1.76 to 2.20 | 0.1855 | 0.0085 | 0.0473 | 0.0891 | 0.0405 |
| 2.20 to 2.63 | 0.0996 | 0.0065 | 0.0215 | 0.0493 | 0.0224 |
| 2.63 to 3.07 | 0.1136 | 0.0099 | 0.0236 | 0.0485 | 0.0316 |
| 3.07 to 3.51 | 0.1302 | 0.0141 | 0.0228 | 0.0517 | 0.0416 |
| 3.51 to 3.95 | 0.1486 | 0.0224 | 0.0191 | 0.0753 | 0.0318 |
| 3.95 to 4.39 | 0.1245 | 0.0344 | 0.0321 | 0.0373 | 0.0207 |
| 4.39 to 4.83 | 0.1421 | 0.0267 | 0.0567 | 0.0426 | 0.0161 |
| 4.83 to 5.27 | 0.1606 | 0.0294 | 0.0587 | 0.0555 | 0.0170 |
| 5.27 to 5.71 | 0.1994 | 0.0311 | 0.0779 | 0.0714 | 0.0190 |
| 5.71 to 6.15 | 0.1800 | 0.0501 | 0.0729 | 0.0425 | 0.0144 |
| 6.15 to 6.59 | 0.1743 | 0.0767 | 0.0577 | 0.0264 | 0.0134 |
| 6.59 to 7.03 | 0.0882 | 0.0694 | 0.0062 | 0.0023 | 0.0103 |
| 7.03 to 7.47 | 0.0860 | 0.0671 | 0.0019 | 0.0006 | 0.0163 |
| 7.47 to 7.90 | 0.1031 | 0.0905 | 0.0014 | 0.0005 | 0.0108 |
| 7.90 to 8.34 | 0.0950 | 0.0863 | 0.0009 | 0.0004 | 0.0074 |
| 8.34 to 8.78 | 0.0927 | 0.0864 | 0.0005 | 0.0002 | 0.0056 |
| 8.78 to 9.22 | 0.0771 | 0.0739 | 0.0002 | 0.0001 | 0.0029 |
| 9.22 to 9.66 | 0.0776 | 0.0741 | 0.0003 | 0.0001 | 0.0031 |
| 9.66 to 10.10 | 0.0881 | 0.0841 | 0.0004 | 0.0001 | 0.0034 |
| 10.10 to 10.54 | 0.0572 | 0.0538 | 0.0002 | 0.0000 | 0.0031 |
| 10.54 to 10.98 | 0.0642 | 0.0589 | 0.0004 | 0.0000 | 0.0049 |
| 10.98 to 11.42 | 0.0092 | 0.0085 | 0.0000 | 0.0000 | 0.0006 |
| 11.42 to 11.86 | 0.0167 | 0.0154 | 0.0001 | 0.0000 | 0.0011 |
| 11.86 to 12.30 | 0.0357 | 0.0338 | 0.0001 | 0.0000 | 0.0018 |
| 12.30 to 12.73 | 0.0460 | 0.0439 | 0.0002 | 0.0000 | 0.0019 |
| 12.73 to 13.17 | 0.0282 | 0.0272 | 0.0002 | 0.0000 | 0.0008 |

#### Heat capacity and entropy

With x = hν/kT, a mode adds k·x²eˣ/(eˣ − 1)² to the heat capacity, k[x/(eˣ − 1) − ln(1 − e⁻ˣ)] to the entropy, and hν/2 + kT ln(1 − e⁻ˣ) to the free energy. These are averaged over the mesh, and given per atom. The mean square frequency is 39.51 THz², which corresponds to a Debye temperature of (h/k)·√(5⟨ν²⟩/3) = 389 K.

| T (K) | Free energy (meV) | Energy (meV) | Entropy (k) | Cv (k) | Cv (J/(g K)) |
| --- | --- | --- | --- | --- | --- |
| 0 | 34.08 | 34.08 | 0.0000 | 0.0000 | 0.0000 |
| 30 | 33.90 | 34.50 | 0.2343 | 0.4594 | 0.0520 |
| 40 | 33.63 | 34.99 | 0.3967 | 0.6805 | 0.0771 |
| 50 | 33.21 | 35.68 | 0.5721 | 0.8983 | 0.1018 |
| 75 | 31.48 | 38.16 | 1.0330 | 1.3931 | 0.1578 |
| 100 | 28.76 | 41.60 | 1.4895 | 1.7812 | 0.2018 |
| 125 | 25.09 | 45.76 | 1.9194 | 2.0667 | 0.2342 |
| 150 | 20.52 | 50.45 | 2.3154 | 2.2733 | 0.2576 |
| 200 | 9.00 | 60.86 | 3.0090 | 2.5345 | 0.2872 |
| 250 | −5.25 | 72.13 | 3.5918 | 2.6814 | 0.3038 |
| 300 | −21.83 | 83.89 | 4.0892 | 2.7700 | 0.3138 |
| 350 | −40.40 | 95.95 | 4.5207 | 2.8269 | 0.3203 |
| 400 | −60.71 | 108.22 | 4.9009 | 2.8653 | 0.3246 |
| 450 | −82.57 | 120.63 | 5.2400 | 2.8924 | 0.3277 |
| 500 | −105.82 | 133.13 | 5.5458 | 2.9122 | 0.3299 |
| 600 | −155.97 | 158.35 | 6.0793 | 2.9383 | 0.3329 |
| 700 | −210.37 | 183.75 | 6.5336 | 2.9544 | 0.3347 |
| 800 | −268.41 | 209.26 | 6.9288 | 2.9649 | 0.3359 |
| 900 | −329.65 | 234.84 | 7.2785 | 2.9722 | 0.3368 |
| 1000 | −393.75 | 260.47 | 7.5919 | 2.9775 | 0.3373 |

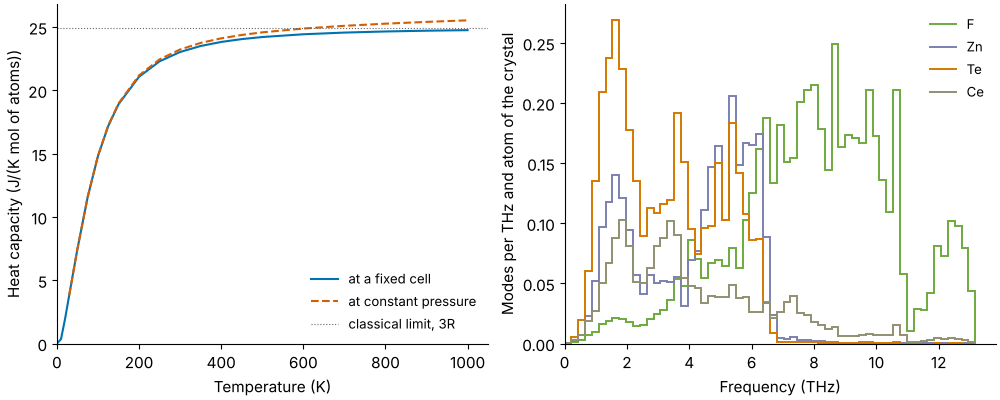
The lattice's heat capacity in S4 (left), and the density of the phonons from which it comes, divided among the elements by their shares of each mode's kinetic energy (right).

#### Stiffness

The cell was strained by ±0.6% in each of the six Voigt directions, with shears as engineering strains, and its atoms were relaxed each time. x, y and z are the Cartesian axes in which the conventional cell's unit vectors are a = (1.000, 0.000, 0.000), b = (0.009, 1.000, 0.000), c = (0.004, 0.394, 0.919). Stresses are in GPa, and positive in tension.

| Strain | xx | yy | zz | yz | xz | xy | Energy (meV/atom) | Largest shift (Å) |
| --- | --- | --- | --- | --- | --- | --- | --- | --- |
| +xx | 0.638 | 0.119 | 0.215 | 0.053 | −0.017 | −0.009 | 0.263 | 0.018 |
| −xx | −0.653 | −0.125 | −0.223 | −0.054 | 0.017 | 0.009 | 0.267 | 0.018 |
| +yy | 0.120 | 0.310 | 0.186 | 0.044 | 0.003 | 0.002 | 0.130 | 0.026 |
| −yy | −0.124 | −0.323 | −0.192 | −0.044 | −0.003 | −0.002 | 0.133 | 0.026 |
| +zz | 0.216 | 0.185 | 0.625 | 0.101 | −0.001 | −0.007 | 0.257 | 0.019 |
| −zz | −0.221 | −0.193 | −0.642 | −0.105 | 0.001 | 0.007 | 0.261 | 0.020 |
| +yz | 0.053 | 0.044 | 0.102 | 0.138 | −0.003 | 0.002 | 0.059 | 0.014 |
| −yz | −0.052 | −0.045 | −0.104 | −0.137 | 0.004 | −0.001 | 0.059 | 0.015 |
| +xz | −0.018 | 0.002 | −0.002 | −0.004 | 0.176 | 0.048 | 0.074 | 0.012 |
| −xz | 0.015 | −0.004 | 0.000 | 0.003 | −0.176 | −0.048 | 0.071 | 0.011 |
| +xy | −0.009 | 0.001 | −0.007 | 0.002 | 0.048 | 0.082 | 0.036 | 0.012 |
| −xy | 0.008 | −0.003 | 0.006 | −0.001 | −0.048 | −0.082 | 0.033 | 0.012 |

Each column of the stiffness is the difference between two such stresses over 0.012. So C₁₁ = (0.638 − (−0.653))/0.012 = 107.6 GPa. Making the matrix symmetric and giving it the relaxed structure's symmetry changes no entry by more than 0.2 GPa.

| C (GPa) | xx | yy | zz | yz | xz | xy |
| --- | --- | --- | --- | --- | --- | --- |
| xx | 107.6 | 20.3 | 36.5 | 8.9 | −2.8 | −1.5 |
| yy | 20.3 | 52.8 | 31.5 | 7.4 | 0.5 | 0.4 |
| zz | 36.5 | 31.5 | 105.5 | 17.1 | −0.2 | −1.1 |
| yz | 8.9 | 7.4 | 17.1 | 22.9 | −0.6 | 0.2 |
| xz | −2.8 | 0.5 | −0.2 | −0.6 | 29.4 | 8.0 |
| xy | −1.5 | 0.4 | −1.1 | 0.2 | 8.0 | 13.6 |

Its least eigenvalue is 10.2 GPa, so it resists every strain. Its inverse is the compliance S, and one over the sum of S's upper left nine entries is the static bulk modulus under even pressure, 38.8 GPa.

#### Grüneisen parameters

The force constants were calculated again in each of the twelve strained cells. A mode with eigenvector e and angular frequency ω then has γᵢ = −⟨e|∂D/∂εᵢ|e⟩/(2ω²) = −∂ln ω/∂εᵢ, where D is the dynamical matrix, and its volume parameter is the mean of γ along x, y and z. The optical modes at Γ are these. Modes within 0.005 THz share their mean. No separate long-range electric term is added to the phonons, so the splitting of longitudinal from transverse optical modes is missing at Γ and rough near it.

| Mode | THz | Mostly | γ xx | γ yy | γ zz | γ volume |
| --- | --- | --- | --- | --- | --- | --- |
| 4 | 0.79 | Ce 43% | 0.20 | 0.00 | −0.89 | −0.23 |
| 5 | 0.87 | Ce 42% | −0.73 | 0.97 | −1.67 | −0.48 |
| 6 | 0.99 | Te 69% | −0.37 | 1.62 | −0.54 | 0.23 |
| 7 | 1.06 | Te 57% | −0.43 | 1.10 | −0.38 | 0.10 |
| 8 | 1.11 | Te 65% | 0.33 | 1.26 | −0.26 | 0.45 |
| 9 | 1.16 | Te 63% | −0.46 | 0.16 | −0.78 | −0.36 |
| 10 | 1.17 | Te 52% | −0.09 | 0.87 | −0.59 | 0.06 |
| 11 | 1.23 | Te 42% | 0.26 | 0.77 | 0.44 | 0.49 |
| 12 | 1.28 | Te 61% | 0.45 | 0.18 | −0.23 | 0.13 |
| 13 | 1.30 | Te 61% | 0.07 | 0.25 | −0.22 | 0.03 |
| 14 | 1.33 | Te 63% | 0.49 | 0.20 | 0.33 | 0.34 |
| 15 | 1.37 | Te 61% | −0.32 | 0.20 | −0.04 | −0.05 |
| 16 | 1.50 | Te 62% | 0.21 | 0.66 | 0.01 | 0.29 |
| 17 | 1.53 | Te 54% | −0.84 | 0.04 | −0.44 | −0.41 |
| 18 | 1.58 | Te 64% | 0.47 | 0.01 | −0.25 | 0.08 |
| 19 | 1.64 | Te 60% | 0.37 | 0.35 | −0.06 | 0.22 |
| 20 | 1.69 | Te 61% | 0.12 | 0.33 | 0.37 | 0.28 |
| 21 | 1.71 | Te 57% | −0.32 | 0.15 | −0.35 | −0.17 |
| 22 | 1.77 | Te 45% | −0.32 | 0.60 | −0.06 | 0.07 |
| 23 | 1.81 | Te 45% | −0.21 | 0.03 | −0.10 | −0.09 |
| 24 | 1.83 | Te 46% | 0.11 | 0.76 | −0.38 | 0.16 |
| 25 | 1.85 | Te 46% | −0.21 | 0.21 | −0.21 | −0.07 |
| 26 | 1.88 | Te 51% | 0.05 | −0.02 | −0.09 | −0.02 |
| 27 | 1.94 | Te 45% | 0.31 | 0.58 | 0.29 | 0.39 |
| 28 | 1.97 | Te 47% | −0.03 | 0.18 | 0.18 | 0.11 |
| 29 | 2.02 | Te 38% | 0.41 | 0.50 | 0.47 | 0.46 |
| 30 | 2.05 | Te 33% | 0.56 | 0.27 | 0.09 | 0.30 |
| 31 | 2.07 | Ce 45% | 1.11 | 0.70 | 0.88 | 0.90 |
| 32 | 2.08 | Te 46% | 0.99 | 0.60 | 1.02 | 0.87 |
| 33 | 2.09 | Te 49% | 0.29 | 0.44 | 0.44 | 0.39 |
| 34 | 2.14 | Ce 45% | 1.01 | 0.33 | 0.86 | 0.74 |
| 35 | 2.19 | Te 53% | 0.24 | 0.67 | 0.76 | 0.55 |
| 36 | 2.22 | Te 48% | 0.50 | 0.74 | 0.38 | 0.54 |
| 37 | 2.28 | Te 60% | 0.08 | 0.34 | 0.44 | 0.29 |
| 38 | 2.32 | Te 55% | 0.40 | 0.51 | 0.38 | 0.43 |
| 39 | 2.48 | Te 58% | 0.46 | 1.20 | 0.68 | 0.78 |
| 40 | 2.57 | Te 55% | 0.36 | 0.75 | 1.09 | 0.73 |
| 41 | 2.62 | Te 55% | 0.80 | 1.36 | 1.01 | 1.06 |
| 42 | 2.63 | Te 57% | 0.56 | 1.58 | 0.62 | 0.92 |
| 43 | 2.81 | Te 60% | 0.58 | 1.17 | 0.42 | 0.72 |
| 44 | 2.92 | Te 60% | 0.71 | 1.35 | 0.91 | 0.99 |
| 45 | 2.94 | Te 59% | 0.71 | 1.31 | 0.78 | 0.93 |
| 46 | 3.02 | Ce 78% | 1.80 | 0.55 | 1.47 | 1.28 |
| 47 | 3.08 | Te 60% | 0.96 | 1.10 | 1.48 | 1.18 |
| 48 | 3.13 | Te 50% | 0.09 | 0.92 | 0.43 | 0.48 |
| 49 | 3.22 | Te 48% | 0.91 | 1.14 | 0.69 | 0.91 |
| 50 | 3.25 | Te 49% | 0.78 | 1.08 | 1.02 | 0.96 |
| 51 | 3.32 | Te 51% | 0.74 | 1.54 | 0.77 | 1.02 |
| 52 | 3.39 | Te 48% | 0.16 | 1.03 | 0.92 | 0.70 |
| 53 | 3.45 | Te 45% | 0.34 | 1.03 | 0.78 | 0.72 |
| 54 | 3.53 | Ce 33% | 0.44 | 0.49 | 0.95 | 0.63 |
| 55 | 3.54 | Te 46% | 0.96 | 0.78 | 1.07 | 0.94 |
| 56 | 3.55 | Te 47% | 0.96 | 0.78 | 1.07 | 0.94 |
| 57 | 3.62 | Ce 62% | 0.83 | 0.37 | 0.81 | 0.67 |
| 58 | 3.66 | Te 58% | 1.35 | 0.92 | 1.26 | 1.17 |
| 59 | 3.72 | Te 62% | 0.55 | 1.10 | 0.28 | 0.64 |
| 60 | 3.78 | Te 47% | 0.91 | 0.83 | 1.53 | 1.09 |
| 61 | 3.80 | F 45% | 0.87 | 0.55 | 1.64 | 1.02 |
| 62 | 3.86 | Te 37% | 0.93 | 0.83 | 1.54 | 1.10 |
| 63 | 3.87 | Te 54% | 0.60 | 0.71 | 1.39 | 0.90 |
| 64 | 4.00 | F 61% | 0.92 | 0.51 | 1.39 | 0.94 |
| 65 | 4.03 | F 39% | 1.04 | 0.26 | 1.10 | 0.80 |
| 66 | 4.08 | F 46% | 0.95 | 0.59 | 1.52 | 1.02 |
| 67 | 4.11 | Zn 30% | 0.97 | 0.76 | 1.07 | 0.93 |
| 68 | 4.15 | Te 43% | 1.06 | 0.56 | 1.07 | 0.90 |
| 69 | 4.19 | Zn 29% | 0.97 | 0.69 | 1.47 | 1.04 |
| 70 | 4.25 | Zn 32% | 1.04 | 0.78 | 1.38 | 1.07 |
| 71 | 4.29 | Te 33% | 0.80 | 0.50 | 0.75 | 0.69 |
| 72 | 4.38 | Te 47% | 0.81 | 0.70 | 1.12 | 0.88 |
| 73 | 4.46 | Zn 44% | 1.43 | 1.47 | 1.13 | 1.35 |
| 74 | 4.52 | Zn 49% | 1.76 | 1.21 | 1.24 | 1.40 |
| 75 | 4.60 | Zn 44% | 1.26 | 1.16 | 1.42 | 1.28 |
| 76 | 4.64 | Zn 55% | 0.37 | 1.19 | 1.66 | 1.07 |
| 77 | 4.73 | Zn 34% | 1.06 | 1.05 | 1.42 | 1.18 |
| 78 | 4.75 | Ce 33% | 1.30 | 0.92 | 1.57 | 1.26 |
| 79 | 4.80 | Zn 44% | 2.09 | 1.49 | 1.53 | 1.70 |
| 80 | 4.82 | Zn 43% | 1.97 | 1.28 | 1.64 | 1.63 |
| 81 | 4.92 | F 30% | 0.93 | 0.74 | 1.21 | 0.96 |
| 82 | 4.93 | Zn 48% | 1.97 | 1.38 | 1.82 | 1.72 |
| 83 | 4.94 | Te 50% | 1.17 | 0.95 | 1.94 | 1.35 |
| 84 | 5.00 | Te 37% | 1.03 | 0.77 | 1.46 | 1.08 |
| 85 | 5.01 | Ce 43% | 0.94 | 0.58 | 1.34 | 0.95 |
| 86 | 5.06 | F 35% | 1.20 | 0.72 | 1.14 | 1.02 |
| 87 | 5.14 | Zn 50% | 1.00 | 0.93 | 1.00 | 0.98 |
| 88 | 5.18 | Te 35% | 1.07 | 0.88 | 1.06 | 1.00 |
| 89 | 5.21 | Te 55% | 1.00 | 0.70 | 0.88 | 0.86 |
| 90 | 5.27 | Zn 55% | 1.29 | 1.06 | 1.75 | 1.37 |
| 91 | 5.31 | Zn 49% | 1.02 | 1.10 | 1.71 | 1.27 |
| 92 | 5.36 | Zn 56% | 1.24 | 1.18 | 2.02 | 1.48 |
| 93 | 5.38 | Zn 60% | 0.81 | 0.70 | 1.41 | 0.97 |
| 94 | 5.43 | Te 44% | 0.91 | 0.93 | 1.55 | 1.13 |
| 95 | 5.46 | Zn 50% | 0.83 | 0.71 | 1.46 | 1.00 |
| 96 | 5.49 | Te 40% | 0.77 | 0.71 | 1.32 | 0.93 |
| 97 | 5.51 | Te 46% | 0.62 | 0.79 | 1.46 | 0.96 |
| 98 | 5.55 | Te 29% | 0.93 | 1.12 | 1.76 | 1.27 |
| 99 | 5.61 | F 37% | 1.08 | 0.84 | 1.84 | 1.25 |
| 100 | 5.65 | Zn 54% | 1.26 | 1.11 | 1.40 | 1.26 |
| 101 | 5.71 | Te 43% | 1.46 | 0.98 | 1.48 | 1.31 |
| 102 | 5.74 | Zn 54% | 0.98 | 1.10 | 1.88 | 1.32 |
| 103 | 5.76 | Zn 60% | 1.22 | 1.17 | 1.66 | 1.35 |
| 104 | 5.80 | F 68% | 3.12 | 0.69 | 1.35 | 1.72 |
| 105 | 5.84 | Zn 50% | 1.43 | 1.04 | 1.44 | 1.30 |
| 106 | 5.91 | F 70% | 1.54 | 0.79 | 2.16 | 1.50 |
| 107 | 5.94 | Zn 60% | 1.37 | 0.95 | 1.32 | 1.21 |
| 108 | 5.97 | Zn 56% | 1.19 | 0.88 | 1.23 | 1.10 |
| 109 | 6.01 | F 68% | 2.53 | 0.72 | 1.71 | 1.65 |
| 110 | 6.06 | F 43% | 1.36 | 0.62 | 1.82 | 1.27 |
| 111 | 6.10 | Zn 39% | 1.34 | 0.86 | 1.72 | 1.31 |
| 112 | 6.14 | Zn 60% | 0.67 | 0.50 | 1.34 | 0.84 |
| 113 | 6.15 | Zn 38% | 1.25 | 1.19 | 2.38 | 1.61 |
| 114 | 6.20 | Zn 52% | 1.22 | 1.09 | 1.89 | 1.40 |
| 115 | 6.24 | Zn 41% | 1.30 | 0.98 | 1.85 | 1.37 |
| 116 | 6.29 | F 39% | 1.06 | 1.22 | 2.19 | 1.49 |
| 117 | 6.32 | F 71% | 1.68 | 1.08 | 2.35 | 1.70 |
| 118 | 6.34 | Zn 50% | 1.30 | 0.85 | 1.68 | 1.28 |
| 119 | 6.38 | F 52% | 1.29 | 1.50 | 2.15 | 1.65 |
| 120 | 6.43 | F 62% | 2.86 | 0.51 | 0.64 | 1.33 |
| 121 | 6.51 | Zn 41% | 1.13 | 0.52 | 1.71 | 1.12 |
| 122 | 6.57 | F 54% | 2.32 | 0.31 | 0.68 | 1.10 |
| 123 | 6.58 | F 75% | 1.58 | 0.86 | 2.41 | 1.62 |
| 124 | 6.61 | F 64% | 2.55 | 0.24 | 0.04 | 0.94 |
| 125 | 6.71 | F 83% | 1.98 | 1.12 | 2.18 | 1.76 |
| 126 | 6.87 | F 85% | 2.25 | 0.59 | 1.40 | 1.41 |
| 127 | 6.88 | F 91% | 3.02 | 0.53 | 1.13 | 1.56 |
| 128 | 7.02 | F 87% | 2.04 | 1.16 | 2.06 | 1.75 |
| 129 | 7.11 | F 77% | 1.72 | 0.60 | 2.10 | 1.48 |
| 130 | 7.14 | F 84% | 2.57 | 0.44 | 0.89 | 1.30 |
| 131 | 7.22 | F 71% | 1.32 | 0.76 | 1.84 | 1.31 |
| 132 | 7.36 | F 73% | 1.14 | 0.82 | 1.97 | 1.31 |
| 133 | 7.42 | F 91% | 1.14 | 0.71 | 2.09 | 1.31 |
| 134 | 7.47 | F 91% | 2.53 | 0.59 | 1.74 | 1.62 |
| 135 | 7.58 | F 88% | 1.25 | 0.83 | 1.66 | 1.25 |
| 136 | 7.69 | F 91% | 1.52 | 0.53 | 1.71 | 1.25 |
| 137 | 7.77 | F 82% | 1.76 | 0.35 | 1.79 | 1.30 |
| 138 | 7.81 | F 86% | 1.71 | 0.51 | 1.24 | 1.15 |
| 139 | 7.84 | F 85% | 1.73 | 0.38 | 1.26 | 1.12 |
| 140 | 8.03 | F 91% | 1.61 | 0.86 | 1.63 | 1.36 |
| 141 | 8.13 | F 91% | 1.74 | 0.69 | 1.49 | 1.31 |
| 142 | 8.16 | F 93% | 1.62 | 0.75 | 1.71 | 1.36 |
| 143 | 8.33 | F 90% | 2.22 | 0.35 | 1.31 | 1.29 |
| 144 | 8.41 | F 84% | 1.76 | 0.28 | 0.83 | 0.96 |
| 145 | 8.48 | F 91% | 2.25 | 0.41 | 1.27 | 1.31 |
| 146 | 8.56 | F 95% | 1.80 | 0.58 | 1.04 | 1.14 |
| 147 | 8.60 | F 94% | 1.10 | 0.46 | 1.37 | 0.98 |
| 148 | 8.68 | F 95% | 1.81 | 0.39 | 1.04 | 1.08 |
| 149 | 8.69 | F 94% | 1.40 | 0.52 | 1.16 | 1.03 |
| 150 | 8.73 | F 92% | 1.92 | 0.43 | 1.29 | 1.21 |
| 151 | 8.80 | F 92% | 1.41 | 0.40 | 1.34 | 1.05 |
| 152 | 8.87 | F 94% | 1.52 | 0.22 | 1.24 | 0.99 |
| 153 | 8.96 | F 94% | 1.36 | 0.34 | 1.22 | 0.97 |
| 154 | 8.98 | F 95% | 1.25 | 0.54 | 1.07 | 0.96 |
| 155 | 9.04 | F 96% | 1.59 | 0.62 | 1.04 | 1.08 |
| 156 | 9.08 | F 94% | 1.58 | 0.19 | 1.02 | 0.93 |
| 157 | 9.22 | F 98% | 0.57 | 0.31 | 1.31 | 0.73 |
| 158 | 9.33 | F 98% | 0.70 | 0.46 | 1.10 | 0.75 |
| 159 | 9.40 | F 95% | 0.79 | 0.92 | 0.95 | 0.88 |
| 160 | 9.48 | F 95% | 0.79 | 0.75 | 1.09 | 0.88 |
| 161 | 9.65 | F 92% | 0.97 | 0.74 | 0.89 | 0.86 |
| 162 | 9.68 | F 96% | 0.95 | 0.45 | 0.88 | 0.76 |
| 163 | 9.81 | F 95% | 1.25 | 0.54 | 0.62 | 0.80 |
| 164 | 9.84 | F 97% | 0.74 | 0.52 | 0.99 | 0.75 |
| 165 | 9.91 | F 98% | 0.50 | 0.40 | 0.97 | 0.62 |
| 166 | 10.06 | F 95% | 0.96 | 0.72 | 0.42 | 0.70 |
| 167 | 10.14 | F 96% | 0.75 | 0.77 | 0.54 | 0.69 |
| 168 | 10.45 | F 92% | 0.46 | 0.31 | 0.82 | 0.53 |
| 169 | 10.58 | F 97% | 1.66 | 0.23 | 0.43 | 0.78 |
| 170 | 10.61 | F 95% | 0.81 | 0.99 | 0.61 | 0.80 |
| 171 | 10.72 | F 94% | 0.69 | 0.32 | 0.65 | 0.56 |
| 172 | 10.94 | F 91% | 0.44 | 0.17 | 0.91 | 0.50 |
| 173 | 11.35 | F 95% | 0.39 | 0.39 | 0.77 | 0.52 |
| 174 | 11.74 | F 91% | 0.92 | 0.24 | 0.95 | 0.70 |
| 175 | 12.01 | F 93% | 0.78 | 0.32 | 0.88 | 0.66 |
| 176 | 12.39 | F 96% | 1.01 | 0.23 | 0.64 | 0.63 |
| 177 | 12.51 | F 96% | 1.15 | 0.15 | 0.71 | 0.67 |
| 178 | 12.77 | F 98% | 1.34 | 0.21 | 0.56 | 0.70 |
| 179 | 12.81 | F 99% | 1.39 | 0.14 | 0.48 | 0.67 |
| 180 | 13.01 | F 98% | 1.38 | 0.30 | 0.44 | 0.71 |

Over the whole mesh, with the branches numbered by frequency at each wave vector:

| Branch | Range (THz) | Mean γ | Its standard deviation | Heat capacity at 300 K (k) | Mostly |
| --- | --- | --- | --- | --- | --- |
| 1 | 0.17 to 0.89 | 0.25 | 0.41 | 0.999 | Te 56% |
| 2 | 0.23 to 1.02 | 0.41 | 0.40 | 0.999 | Te 62% |
| 3 | 0.38 to 1.11 | 0.35 | 0.40 | 0.998 | Te 59% |
| 4 | 0.75 to 1.18 | 0.17 | 0.39 | 0.998 | Te 56% |
| 5 | 0.84 to 1.21 | 0.21 | 0.34 | 0.998 | Te 58% |
| 6 | 0.98 to 1.23 | 0.03 | 0.29 | 0.997 | Te 59% |
| 7 | 1.04 to 1.27 | −0.09 | 0.27 | 0.997 | Te 57% |
| 8 | 1.07 to 1.31 | −0.11 | 0.29 | 0.997 | Te 56% |
| 9 | 1.12 to 1.34 | −0.09 | 0.25 | 0.997 | Te 55% |
| 10 | 1.17 to 1.37 | −0.07 | 0.26 | 0.996 | Te 54% |
| 11 | 1.21 to 1.39 | −0.09 | 0.27 | 0.996 | Te 54% |
| 12 | 1.25 to 1.43 | −0.02 | 0.24 | 0.996 | Te 54% |
| 13 | 1.31 to 1.47 | −0.02 | 0.24 | 0.996 | Te 54% |
| 14 | 1.35 to 1.50 | −0.01 | 0.20 | 0.996 | Te 52% |
| 15 | 1.38 to 1.54 | −0.03 | 0.17 | 0.995 | Te 54% |
| 16 | 1.47 to 1.57 | 0.00 | 0.16 | 0.995 | Te 53% |
| 17 | 1.53 to 1.61 | 0.04 | 0.22 | 0.995 | Te 53% |
| 18 | 1.56 to 1.64 | 0.10 | 0.23 | 0.995 | Te 53% |
| 19 | 1.58 to 1.68 | 0.06 | 0.21 | 0.994 | Te 53% |
| 20 | 1.61 to 1.69 | 0.06 | 0.20 | 0.994 | Te 51% |
| 21 | 1.62 to 1.73 | 0.09 | 0.16 | 0.994 | Te 51% |
| 22 | 1.65 to 1.77 | 0.10 | 0.19 | 0.994 | Te 50% |
| 23 | 1.68 to 1.81 | 0.11 | 0.16 | 0.993 | Te 50% |
| 24 | 1.74 to 1.85 | 0.13 | 0.16 | 0.993 | Te 51% |
| 25 | 1.78 to 1.88 | 0.20 | 0.17 | 0.993 | Te 50% |
| 26 | 1.82 to 1.91 | 0.21 | 0.15 | 0.993 | Te 50% |
| 27 | 1.87 to 1.94 | 0.20 | 0.16 | 0.992 | Te 46% |
| 28 | 1.89 to 1.96 | 0.22 | 0.17 | 0.992 | Te 47% |
| 29 | 1.93 to 1.99 | 0.23 | 0.19 | 0.992 | Te 45% |
| 30 | 1.96 to 2.06 | 0.33 | 0.18 | 0.991 | Te 46% |
| 31 | 2.00 to 2.10 | 0.46 | 0.23 | 0.991 | Te 48% |
| 32 | 2.04 to 2.21 | 0.51 | 0.22 | 0.991 | Te 49% |
| 33 | 2.07 to 2.25 | 0.54 | 0.21 | 0.990 | Te 52% |
| 34 | 2.11 to 2.33 | 0.55 | 0.15 | 0.990 | Te 51% |
| 35 | 2.15 to 2.38 | 0.64 | 0.20 | 0.989 | Te 51% |
| 36 | 2.20 to 2.48 | 0.66 | 0.21 | 0.989 | Te 50% |
| 37 | 2.26 to 2.53 | 0.74 | 0.22 | 0.988 | Te 47% |
| 38 | 2.30 to 2.61 | 0.78 | 0.21 | 0.987 | Te 51% |
| 39 | 2.35 to 2.67 | 0.85 | 0.14 | 0.986 | Te 47% |
| 40 | 2.48 to 2.75 | 0.87 | 0.13 | 0.986 | Te 40% |
| 41 | 2.57 to 2.79 | 0.82 | 0.13 | 0.985 | Te 46% |
| 42 | 2.63 to 2.86 | 0.92 | 0.12 | 0.984 | Te 44% |
| 43 | 2.74 to 2.91 | 0.88 | 0.13 | 0.983 | Te 46% |
| 44 | 2.81 to 2.95 | 0.94 | 0.12 | 0.982 | Te 43% |
| 45 | 2.86 to 3.02 | 0.98 | 0.12 | 0.982 | Ce 37% |
| 46 | 2.96 to 3.06 | 0.94 | 0.12 | 0.981 | Te 42% |
| 47 | 3.02 to 3.13 | 0.87 | 0.11 | 0.980 | Te 46% |
| 48 | 3.09 to 3.19 | 0.91 | 0.11 | 0.979 | Te 39% |
| 49 | 3.15 to 3.23 | 0.97 | 0.10 | 0.979 | Te 41% |
| 50 | 3.20 to 3.30 | 0.96 | 0.11 | 0.978 | Te 41% |
| 51 | 3.24 to 3.38 | 0.88 | 0.08 | 0.977 | Te 40% |
| 52 | 3.28 to 3.45 | 0.92 | 0.09 | 0.976 | Te 37% |
| 53 | 3.33 to 3.51 | 0.91 | 0.09 | 0.975 | Te 37% |
| 54 | 3.39 to 3.54 | 0.88 | 0.08 | 0.975 | Ce 38% |
| 55 | 3.45 to 3.57 | 0.94 | 0.09 | 0.974 | Te 48% |
| 56 | 3.51 to 3.62 | 0.89 | 0.08 | 0.973 | Te 51% |
| 57 | 3.57 to 3.67 | 0.86 | 0.11 | 0.972 | Te 37% |
| 58 | 3.60 to 3.70 | 0.88 | 0.14 | 0.972 | Te 49% |
| 59 | 3.63 to 3.75 | 0.92 | 0.14 | 0.971 | Te 56% |
| 60 | 3.69 to 3.78 | 0.94 | 0.11 | 0.971 | Te 64% |
| 61 | 3.72 to 3.83 | 1.00 | 0.11 | 0.970 | Te 58% |
| 62 | 3.74 to 3.89 | 1.03 | 0.12 | 0.969 | Te 55% |
| 63 | 3.78 to 3.98 | 1.02 | 0.12 | 0.969 | Te 45% |
| 64 | 3.82 to 4.07 | 0.98 | 0.08 | 0.967 | F 32% |
| 65 | 3.90 to 4.10 | 0.95 | 0.10 | 0.966 | F 31% |
| 66 | 4.04 to 4.15 | 1.03 | 0.07 | 0.965 | Te 37% |
| 67 | 4.08 to 4.21 | 1.00 | 0.11 | 0.964 | Te 32% |
| 68 | 4.13 to 4.26 | 0.97 | 0.09 | 0.963 | Te 29% |
| 69 | 4.19 to 4.32 | 0.86 | 0.09 | 0.962 | Zn 29% |
| 70 | 4.24 to 4.39 | 0.83 | 0.15 | 0.961 | Zn 29% |
| 71 | 4.29 to 4.45 | 0.88 | 0.17 | 0.960 | Zn 30% |
| 72 | 4.38 to 4.51 | 1.04 | 0.15 | 0.959 | Zn 40% |
| 73 | 4.42 to 4.56 | 1.32 | 0.13 | 0.958 | Zn 38% |
| 74 | 4.48 to 4.61 | 1.30 | 0.14 | 0.957 | Zn 36% |
| 75 | 4.54 to 4.68 | 1.27 | 0.12 | 0.956 | Zn 37% |
| 76 | 4.61 to 4.71 | 1.26 | 0.13 | 0.955 | Zn 45% |
| 77 | 4.65 to 4.76 | 1.26 | 0.17 | 0.954 | Zn 42% |
| 78 | 4.72 to 4.80 | 1.51 | 0.16 | 0.953 | Zn 40% |
| 79 | 4.78 to 4.83 | 1.48 | 0.21 | 0.952 | Zn 43% |
| 80 | 4.80 to 4.88 | 1.39 | 0.14 | 0.951 | Zn 40% |
| 81 | 4.85 to 4.93 | 1.35 | 0.10 | 0.951 | Zn 38% |
| 82 | 4.90 to 4.96 | 1.34 | 0.18 | 0.950 | Zn 39% |
| 83 | 4.93 to 5.00 | 1.34 | 0.14 | 0.949 | Zn 42% |
| 84 | 4.96 to 5.04 | 1.33 | 0.13 | 0.948 | Zn 41% |
| 85 | 4.99 to 5.11 | 1.18 | 0.11 | 0.948 | Zn 33% |
| 86 | 5.01 to 5.19 | 1.12 | 0.08 | 0.946 | Zn 30% |
| 87 | 5.13 to 5.22 | 1.05 | 0.09 | 0.945 | Te 38% |
| 88 | 5.17 to 5.26 | 1.09 | 0.09 | 0.944 | Te 32% |
| 89 | 5.21 to 5.29 | 1.13 | 0.11 | 0.943 | Te 42% |
| 90 | 5.26 to 5.34 | 1.11 | 0.08 | 0.942 | Te 41% |
| 91 | 5.31 to 5.35 | 1.11 | 0.08 | 0.942 | Te 40% |
| 92 | 5.33 to 5.39 | 1.20 | 0.13 | 0.941 | Zn 41% |
| 93 | 5.36 to 5.43 | 1.13 | 0.09 | 0.940 | Zn 42% |
| 94 | 5.39 to 5.46 | 1.10 | 0.08 | 0.940 | Zn 42% |
| 95 | 5.42 to 5.49 | 1.03 | 0.08 | 0.939 | Zn 44% |
| 96 | 5.45 to 5.51 | 1.05 | 0.08 | 0.938 | Zn 38% |
| 97 | 5.49 to 5.54 | 1.03 | 0.06 | 0.937 | Zn 40% |
| 98 | 5.54 to 5.59 | 1.07 | 0.06 | 0.936 | Te 39% |
| 99 | 5.57 to 5.65 | 1.11 | 0.14 | 0.936 | Zn 36% |
| 100 | 5.62 to 5.70 | 1.05 | 0.18 | 0.934 | Te 49% |
| 101 | 5.64 to 5.73 | 1.27 | 0.14 | 0.934 | Zn 40% |
| 102 | 5.67 to 5.76 | 1.25 | 0.10 | 0.933 | Zn 42% |
| 103 | 5.70 to 5.79 | 1.28 | 0.10 | 0.932 | Zn 42% |
| 104 | 5.73 to 5.85 | 1.35 | 0.12 | 0.932 | Zn 39% |
| 105 | 5.76 to 5.88 | 1.36 | 0.16 | 0.931 | Zn 37% |
| 106 | 5.78 to 5.92 | 1.30 | 0.22 | 0.930 | F 35% |
| 107 | 5.84 to 5.97 | 1.26 | 0.08 | 0.928 | Zn 49% |
| 108 | 5.93 to 6.00 | 1.25 | 0.19 | 0.927 | Zn 47% |
| 109 | 5.99 to 6.07 | 1.36 | 0.23 | 0.926 | F 44% |
| 110 | 6.01 to 6.09 | 1.23 | 0.18 | 0.925 | Zn 39% |
| 111 | 6.09 to 6.14 | 1.34 | 0.12 | 0.924 | Zn 38% |
| 112 | 6.12 to 6.17 | 1.18 | 0.27 | 0.923 | Zn 47% |
| 113 | 6.15 to 6.20 | 1.30 | 0.16 | 0.923 | Zn 45% |
| 114 | 6.18 to 6.24 | 1.25 | 0.16 | 0.922 | Zn 47% |
| 115 | 6.22 to 6.27 | 1.41 | 0.17 | 0.921 | Zn 38% |
| 116 | 6.26 to 6.32 | 1.52 | 0.20 | 0.920 | F 45% |
| 117 | 6.29 to 6.35 | 1.51 | 0.14 | 0.919 | F 50% |
| 118 | 6.32 to 6.40 | 1.44 | 0.11 | 0.918 | F 47% |
| 119 | 6.35 to 6.45 | 1.40 | 0.15 | 0.917 | F 46% |
| 120 | 6.39 to 6.47 | 1.47 | 0.14 | 0.916 | F 54% |
| 121 | 6.46 to 6.55 | 1.47 | 0.17 | 0.915 | F 62% |
| 122 | 6.50 to 6.62 | 1.38 | 0.19 | 0.913 | F 56% |
| 123 | 6.56 to 6.68 | 1.46 | 0.20 | 0.912 | F 58% |
| 124 | 6.62 to 6.75 | 1.51 | 0.28 | 0.910 | F 77% |
| 125 | 6.73 to 6.87 | 1.67 | 0.16 | 0.907 | F 84% |
| 126 | 6.87 to 6.94 | 1.69 | 0.16 | 0.904 | F 87% |
| 127 | 6.90 to 7.00 | 1.61 | 0.13 | 0.902 | F 84% |
| 128 | 7.01 to 7.11 | 1.51 | 0.13 | 0.901 | F 82% |
| 129 | 7.06 to 7.20 | 1.39 | 0.11 | 0.898 | F 78% |
| 130 | 7.16 to 7.27 | 1.29 | 0.11 | 0.896 | F 79% |
| 131 | 7.23 to 7.34 | 1.24 | 0.12 | 0.894 | F 75% |
| 132 | 7.30 to 7.41 | 1.25 | 0.10 | 0.892 | F 75% |
| 133 | 7.38 to 7.53 | 1.33 | 0.12 | 0.889 | F 84% |
| 134 | 7.49 to 7.61 | 1.24 | 0.12 | 0.887 | F 86% |
| 135 | 7.57 to 7.69 | 1.18 | 0.09 | 0.885 | F 89% |
| 136 | 7.63 to 7.74 | 1.20 | 0.05 | 0.883 | F 89% |
| 137 | 7.69 to 7.79 | 1.20 | 0.11 | 0.882 | F 88% |
| 138 | 7.74 to 7.88 | 1.16 | 0.12 | 0.880 | F 88% |
| 139 | 7.80 to 7.98 | 1.17 | 0.07 | 0.877 | F 90% |
| 140 | 7.90 to 8.05 | 1.22 | 0.09 | 0.875 | F 92% |
| 141 | 7.95 to 8.13 | 1.15 | 0.11 | 0.873 | F 90% |
| 142 | 8.01 to 8.20 | 1.15 | 0.10 | 0.871 | F 91% |
| 143 | 8.06 to 8.40 | 1.20 | 0.11 | 0.868 | F 91% |
| 144 | 8.11 to 8.47 | 1.18 | 0.10 | 0.866 | F 92% |
| 145 | 8.16 to 8.54 | 1.16 | 0.06 | 0.864 | F 93% |
| 146 | 8.20 to 8.58 | 1.02 | 0.11 | 0.862 | F 89% |
| 147 | 8.49 to 8.66 | 1.06 | 0.06 | 0.857 | F 93% |
| 148 | 8.60 to 8.69 | 1.04 | 0.06 | 0.855 | F 94% |
| 149 | 8.67 to 8.74 | 1.00 | 0.05 | 0.853 | F 95% |
| 150 | 8.71 to 8.78 | 0.95 | 0.08 | 0.852 | F 95% |
| 151 | 8.79 to 8.94 | 0.94 | 0.06 | 0.848 | F 95% |
| 152 | 8.85 to 9.00 | 0.87 | 0.07 | 0.846 | F 96% |
| 153 | 8.96 to 9.09 | 0.78 | 0.13 | 0.843 | F 96% |
| 154 | 8.99 to 9.18 | 0.80 | 0.10 | 0.840 | F 96% |
| 155 | 9.06 to 9.36 | 0.84 | 0.11 | 0.836 | F 96% |
| 156 | 9.10 to 9.47 | 0.86 | 0.09 | 0.834 | F 95% |
| 157 | 9.21 to 9.62 | 0.91 | 0.09 | 0.830 | F 96% |
| 158 | 9.30 to 9.71 | 0.90 | 0.08 | 0.828 | F 96% |
| 159 | 9.39 to 9.74 | 0.88 | 0.07 | 0.826 | F 95% |
| 160 | 9.49 to 9.81 | 0.88 | 0.05 | 0.822 | F 95% |
| 161 | 9.60 to 9.84 | 0.84 | 0.04 | 0.820 | F 95% |
| 162 | 9.69 to 9.92 | 0.82 | 0.05 | 0.817 | F 96% |
| 163 | 9.77 to 10.04 | 0.85 | 0.05 | 0.814 | F 96% |
| 164 | 9.85 to 10.17 | 0.83 | 0.08 | 0.811 | F 95% |
| 165 | 9.91 to 10.24 | 0.83 | 0.08 | 0.809 | F 95% |
| 166 | 10.02 to 10.31 | 0.81 | 0.08 | 0.805 | F 95% |
| 167 | 10.15 to 10.40 | 0.77 | 0.05 | 0.802 | F 93% |
| 168 | 10.39 to 10.47 | 0.76 | 0.14 | 0.797 | F 94% |
| 169 | 10.54 to 10.61 | 0.65 | 0.07 | 0.792 | F 93% |
| 170 | 10.60 to 10.71 | 0.71 | 0.08 | 0.790 | F 93% |
| 171 | 10.66 to 10.76 | 0.62 | 0.03 | 0.788 | F 92% |
| 172 | 10.87 to 11.12 | 0.61 | 0.04 | 0.780 | F 89% |
| 173 | 11.24 to 11.98 | 0.61 | 0.08 | 0.756 | F 94% |
| 174 | 11.52 to 12.07 | 0.67 | 0.02 | 0.749 | F 93% |
| 175 | 12.02 to 12.12 | 0.67 | 0.03 | 0.739 | F 94% |
| 176 | 12.13 to 12.41 | 0.65 | 0.03 | 0.732 | F 95% |
| 177 | 12.30 to 12.56 | 0.65 | 0.01 | 0.727 | F 95% |
| 178 | 12.50 to 12.76 | 0.67 | 0.02 | 0.719 | F 97% |
| 179 | 12.63 to 12.87 | 0.70 | 0.01 | 0.715 | F 96% |
| 180 | 12.82 to 13.17 | 0.73 | 0.01 | 0.707 | F 96% |

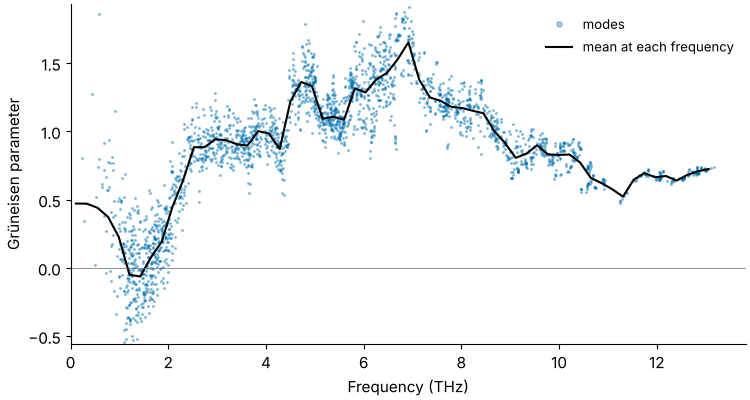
The volume Grüneisen parameters of 2,500 modes of S4 picked at random from the mesh, of which 5 lie outside the plot. A positive one softens as the crystal swells. Modes with a negative one hold 6.7% of the heat capacity at 300 K.

#### Expansion to first order

Warming at a fixed cell builds up a thermal pressure, positive in compression, whose slope with temperature is Σ c·γᵢ/V over the modes, where c is a mode's heat capacity. Letting the cell yield turns that into α = S·Σ c·γ/V. At 300 K, Cv = 2.7700 k per atom and V = 21.563 Å³ per atom, so Cv/V = 1.7736 MPa/K.

| Direction | γ, weighted by heat capacity | Thermal pressure's slope (MPa/K) | α (10⁻⁶/K) |
| --- | --- | --- | --- |
| xx | 0.958 | 1.700 | 10.08 |
| yy | 0.704 | 1.248 | 14.55 |
| zz | 0.998 | 1.769 | 9.39 |
| yz | 0.166 | 0.295 | −2.77 |
| xz | −0.021 | −0.037 | −0.50 |
| xy | −0.016 | −0.029 | −0.28 |

The first three add up to a volume coefficient of 34.0×10⁻⁶/K, and the shears are engineering strains. The tensor's principal values are 9.0, 10.1, 14.9×10⁻⁶/K. Zero-point motion alone swells the static cell by 0.49% in volume. The heat capacity at constant pressure adds T·V·α·C·α, which is 0.0240 k per atom at 300 K.

| T (K) | γ = αBV/Cv | α along a (10⁻⁶/K) | along b | along c | α volume | Volume over the static one (%) | Cp (J/(K mol of atoms)) |
| --- | --- | --- | --- | --- | --- | --- | --- |
| 30 | 0.489 | −0.22 | 4.05 | −0.43 | 3.71 | 0.496 | 3.820 |
| 40 | 0.558 | 0.24 | 5.66 | −0.04 | 6.27 | 0.501 | 5.659 |
| 50 | 0.615 | 0.93 | 7.10 | 0.63 | 9.12 | 0.509 | 7.471 |
| 75 | 0.696 | 2.98 | 9.80 | 2.69 | 16.00 | 0.540 | 11.593 |
| 100 | 0.726 | 4.85 | 11.47 | 4.53 | 21.36 | 0.587 | 14.833 |
| 125 | 0.737 | 6.32 | 12.50 | 5.90 | 25.17 | 0.646 | 17.226 |
| 150 | 0.742 | 7.40 | 13.17 | 6.89 | 27.85 | 0.712 | 18.965 |
| 200 | 0.744 | 8.80 | 13.93 | 8.11 | 31.14 | 0.861 | 21.182 |
| 250 | 0.744 | 9.60 | 14.32 | 8.78 | 32.95 | 1.021 | 22.449 |
| 300 | 0.744 | 10.08 | 14.55 | 9.19 | 34.02 | 1.189 | 23.231 |
| 350 | 0.743 | 10.39 | 14.69 | 9.44 | 34.70 | 1.361 | 23.747 |
| 400 | 0.743 | 10.60 | 14.78 | 9.61 | 35.16 | 1.535 | 24.110 |
| 450 | 0.743 | 10.75 | 14.84 | 9.73 | 35.48 | 1.712 | 24.377 |
| 500 | 0.743 | 10.86 | 14.89 | 9.82 | 35.71 | 1.890 | 24.583 |
| 600 | 0.742 | 11.00 | 14.95 | 9.94 | 36.02 | 2.249 | 24.883 |
| 700 | 0.742 | 11.09 | 14.99 | 10.01 | 36.21 | 2.610 | 25.099 |
| 800 | 0.742 | 11.15 | 15.01 | 10.06 | 36.34 | 2.973 | 25.267 |
| 900 | 0.742 | 11.19 | 15.03 | 10.09 | 36.42 | 3.337 | 25.408 |
| 1000 | 0.742 | 11.22 | 15.04 | 10.11 | 36.48 | 3.701 | 25.532 |

Under 30 K the mesh is too coarse for the few modes that count.

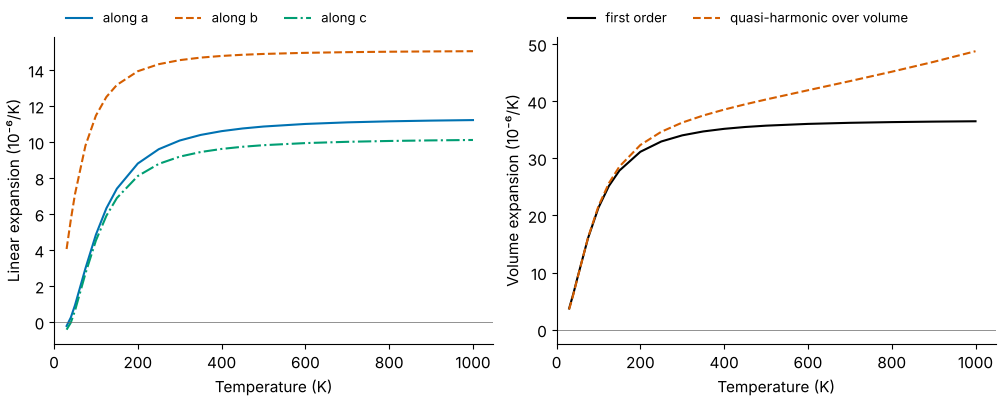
The coefficients of thermal expansion of S4, along the conventional cell's axes to first order (left) and of its volume (right). The quasi-harmonic curve ends where its least free energy leaves the volumes in the fit, or at 1,000 K.

#### The quasi-harmonic approximation over volume

At each of these volumes the cell's shape and the atoms were relaxed in the static potential, and the phonons were calculated again. Energies are in meV per atom, the static one being measured from the static minimum.

| Change (%) | Volume (Å³/atom) | Static energy | Static pressure (GPa) | Lowest mode (THz) | Mean (THz) | Phonons' free energy at 0 K | 300 K | 600 K | 900 K | In the fit |
| --- | --- | --- | --- | --- | --- | --- | --- | --- | --- | --- |
| −3.5 | 20.808 | 3.44 | 1.515 | 0.17 | 5.642 | 35.00 | −19.72 | −152.01 | −323.78 | yes |
| −2.0 | 21.131 | 1.09 | 0.826 | 0.17 | 5.577 | 34.59 | −20.64 | −153.74 | −326.34 | yes |
| −1.0 | 21.347 | 0.27 | 0.401 | 0.17 | 5.535 | 34.34 | −21.23 | −154.85 | −327.98 | yes |
| 0.0 | 21.563 | 0.00 | 0.000 | 0.17 | 5.494 | 34.08 | −21.83 | −155.97 | −329.65 | yes |
| 1.0 | 21.778 | 0.26 | −0.376 | 0.16 | 5.453 | 33.83 | −22.45 | −157.16 | −331.41 | yes |
| 2.0 | 21.994 | 1.00 | −0.728 | 0.16 | 5.412 | 33.57 | −23.09 | −158.37 | −333.22 | yes |
| 3.5 | 22.317 | 2.97 | −1.212 | 0.16 | 5.354 | 33.21 | −24.00 | −160.10 | −335.77 | yes |
| 5.0 | 22.641 | 5.86 | −1.648 | 0.15 | 5.298 | 32.86 | −24.92 | −161.85 | −338.37 | yes |
| 7.0 | 23.072 | 10.99 | −2.152 | 0.15 | 5.227 | 32.42 | −26.10 | −164.11 | −341.75 | yes |
| 9.5 | 23.611 | 19.14 | −2.662 | 0.14 | 5.142 | 31.90 | −27.71 | −167.22 | −346.38 | yes |

The static energy is fitted by a third-order Birch–Murnaghan curve, which gives the calculated pressures within 0.03 GPa, and the phonons' free energy by a parabola, which misses it at 300 K by at most 0.042 meV per atom. Their sum F is least at the equilibrium volume. There B = V·∂²F/∂V², α = (∂s/∂V)/B with s the entropy, and Cp = Cv + T·V·B·α².

| T (K) | Volume (Å³/atom) | B (GPa) | α volume (10⁻⁶/K) | The same to first order | Cp (J/(K mol of atoms)) |
| --- | --- | --- | --- | --- | --- |
| 0 | 21.6658 | 38.1 | 0.0 | 0.0 | 0.000 |
| 50 | 21.6693 | 38.0 | 9.1 | 9.1 | 7.510 |
| 75 | 21.6763 | 37.9 | 16.1 | 16.0 | 11.645 |
| 100 | 21.6868 | 37.7 | 21.6 | 21.4 | 14.887 |
| 125 | 21.6994 | 37.5 | 25.7 | 25.2 | 17.276 |
| 150 | 21.7141 | 37.3 | 28.6 | 27.9 | 19.010 |
| 200 | 21.7470 | 36.9 | 32.3 | 31.1 | 21.215 |
| 250 | 21.7842 | 36.4 | 34.7 | 32.9 | 22.473 |
| 300 | 21.8227 | 36.0 | 36.3 | 34.0 | 23.248 |
| 350 | 21.8627 | 35.5 | 37.5 | 34.7 | 23.761 |
| 400 | 21.9047 | 35.1 | 38.5 | 35.2 | 24.122 |
| 450 | 21.9475 | 34.6 | 39.4 | 35.5 | 24.390 |
| 500 | 21.9909 | 34.1 | 40.3 | 35.7 | 24.599 |
| 600 | 22.0813 | 33.2 | 41.9 | 36.0 | 24.912 |
| 700 | 22.1759 | 32.2 | 43.5 | 36.2 | 25.148 |
| 800 | 22.2747 | 31.2 | 45.2 | 36.3 | 25.347 |
| 900 | 22.3771 | 30.2 | 46.9 | 36.4 | 25.529 |
| 1000 | 22.4850 | 29.2 | 48.7 | 36.5 | 25.705 |

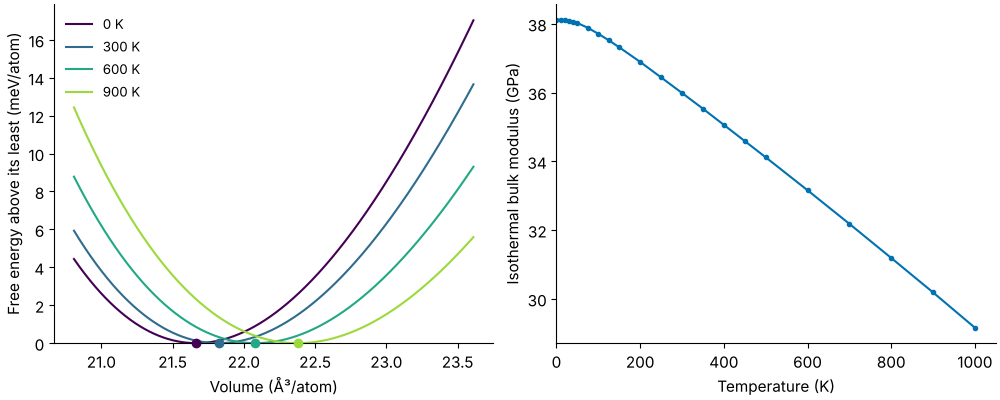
The fitted quasi-harmonic free energy of S4 against volume, each curve measured from its own lowest value, with a dot on each minimum that lies inside the range (left). The bulk modulus is the curvature at the minimum (right).

#### Error bars

The first-order calculation was repeated with a supercell of 840 atoms, a mesh of 8×4×4 and strains of ±1.0%. Its lowest mode is 0.25 THz. At 300 K the two runs give the following.

| Run | α along a (10⁻⁶/K) | along b | along c | α volume | γ = αBV/Cv | Static B (GPa) | Cp (J/(K mol of atoms)) | Entropy (J/(K mol of atoms)) |
| --- | --- | --- | --- | --- | --- | --- | --- | --- |
| Main | 10.08 | 14.55 | 9.19 | 34.02 | 0.74 | 38.77 | 23.23 | 34.00 |
| Repeated | 10.32 | 14.30 | 9.12 | 33.91 | 0.74 | 38.77 | 23.23 | 34.00 |

The fit over volume was repeated without an outer volume.

| Fit | B (GPa) | α volume (10⁻⁶/K) |
| --- | --- | --- |
| All volumes | 35.99 | 36.26 |
| Without the smallest | 36.18 | 36.04 |
| Without the largest | 36.14 | 36.07 |

| Value | Source | Arithmetic | Change |
| --- | --- | --- | --- |
| Volume expansion, first order (10⁻⁶/K) | supercell, mesh and strain | 33.91 − 34.02 | −0.11 |
| Volume expansion, first order (10⁻⁶/K) | the two theories | 36.26 − 34.02 | 2.24 |
| Volume expansion, quasi-harmonic over volume (10⁻⁶/K) | the two theories | 34.02 − 36.26 | −2.24 |
| Volume expansion, quasi-harmonic over volume (10⁻⁶/K) | the fit's range | 36.04 − 36.26 | −0.22 |
| Grüneisen parameter, αBV/Cv | supercell, mesh and strain | 0.74 − 0.74 | 0.00 |
| Grüneisen parameter, αBV/Cv | the two theories | 2.24 × 0.0219, which is BV/Cv in 10⁶ K | 0.05 |
| Cp (J/(K mol of atoms)) | supercell, mesh and strain | 23.23 − 23.23 | 0.00 |
| Cp (J/(K mol of atoms)) | the expansion's bar | 2 × 2.24/34.02 × 0.20, which is Cp − Cv | 0.03 |
| Vibrational entropy (J/(K mol of atoms)) | supercell, mesh and strain | 34.00 − 34.00 | 0.00 |
| Static bulk modulus (GPa) | supercell, mesh and strain | 38.77 − 38.77 | 0.00 |
| Bulk modulus, quasi-harmonic over volume (GPa) | the fit's range | 36.18 − 35.99 | 0.19 |

A value's bar is the root of the sum of the squares of its changes, and at least one in the last place that is printed.

### The polymorph's values

| At 300 K | Value | Error bar | The bar covers |
| --- | --- | --- | --- |
| Volume expansion, first order (10⁻⁶/K) | 34.0 | ±2.2 | supercell, mesh and strain; the two theories |
| Volume expansion, quasi-harmonic over volume (10⁻⁶/K) | 36.3 | ±2.3 | the two theories; the fit's range |
| Grüneisen parameter, αBV/Cv | 0.74 | ±0.05 | supercell, mesh and strain; the two theories |
| Cp (J/(K mol of atoms)) | 23.23 | ±0.03 | supercell, mesh and strain; the expansion's bar |
| Vibrational entropy (J/(K mol of atoms)) | 34.00 | ±0.01 | supercell, mesh and strain |
| Static bulk modulus (GPa) | 38.8 | ±0.1 | supercell, mesh and strain |
| Bulk modulus, quasi-harmonic over volume (GPa) | 36.0 | ±0.2 | the fit's range |
| Cp (J/(g K)) | 0.317 | ±0.001 | supercell, mesh and strain; the expansion's bar |
| Debye temperature of the hot limit, from the mean square frequency (K) | 389 | not calculated | nothing |

The linear expansion of S4 at 300 K, to first order and in 10⁻⁶/K, is:

| Run | Along a | Along b | Along c | Least principal value | Middle | Greatest |
| --- | --- | --- | --- | --- | --- | --- |
| Main | 10.1 | 14.5 | 9.2 | 9.0 | 10.1 | 14.9 |
| Repeated with other settings | 10.3 | 14.3 | 9.1 | 8.9 | 10.4 | 14.6 |

As a test, six supercells were drawn from the harmonic phonons' own distribution of displacements, with zero-point motion. This is the rms force that the harmonic constants miss in them, as a share of the whole, at the first of 100, 300 and 600 K where it passes 40%. The test's supercell is smaller than the phonons', and has harmonic constants of its own. A large share need not shift an element's mean frequency much.

| T (K) | All atoms of S4 | F | Zn | Te | Ce |
| --- | --- | --- | --- | --- | --- |
| 600 | 37% | 35% | 40% | 35% | 39% |

No bar covers anharmonicity beyond the quasi-harmonic level or the functional's error. The potential has no spins, so magnetic order, its heat capacity and its coupling to the lattice are left out. For Zn in S4 40% of the rms force isn't harmonic at 600 K, so that element's motion is rough from there. No separate long-range electric term is added to the phonons, so the splitting of longitudinal from transverse optical modes is missing at Γ and rough near it. Values above room temperature assume that the phase survives.

## Thermal conductivity of the lattice of polymorph S4

The phonons here are calculated in the learned interatomic potential that was used for the structure search.

Phonons carry heat in two ways. Each mode travels as a particle until it is scattered, which gives κ = Σ c·v·v·τ/V from its heat capacity c, group velocity v and lifetime τ. Where branches lie closer together than their widths, heat also passes between them like a wave. That second part, the coherence, comes from the terms of the Green–Kubo formula that join two different branches at one wave vector, each weighted by a Lorentzian of their difference in frequency with the sum of their widths. It is negligible in simple crystals, but its share grows with temperature, and it can dominate in large or soft cells. Both need the modes' widths, and so the cubic part of the energy.

### Polymorph S4

The structure (60 atoms in the primitive cell) is at rest in the potential, and its harmonic constants come from a supercell of 1980 atoms.

#### How anharmonic it is

Six supercells were drawn at each temperature from the harmonic phonons' own distribution of displacements, with zero-point motion and without modes under 0.3 THz. The measure is the rms of the force that the harmonic constants miss, over the rms of the whole force. The test's supercell is smaller than the phonons', and has harmonic constants of its own. Perturbation theory is taken here to be rough where that passes 0.4.

| T (K) | All atoms | F | Zn | Te | Ce |
| --- | --- | --- | --- | --- | --- |
| 100 | 0.184 | 0.181 | 0.201 | 0.160 | 0.195 |
| 300 | 0.269 | 0.277 | 0.306 | 0.235 | 0.261 |
| 600 | 0.370 | 0.353 | 0.405 | 0.350 | 0.387 |

#### Third-order force constants

Each atom of the primitive cell was moved by ±0.03 Å along each axis, together with each atom within 6.31 Å of it, in a supercell of 120 atoms. That took 111,816 supercells. From the force F on a third atom, Φ = −[F(+,+) − F(+,−) − F(−,+) + F(−,−)]/(4h²), where h is the step. The constants were kept for the 86,718 ordered sets of three atoms, the first in the primitive cell, that all lie within that range of one another. They should not depend on the order of the three, and averaging over the orders changed them by 1.11%. They should also sum to zero over any one atom, since moving the whole crystal costs nothing. The cut-off breaks that rule slightly, and restoring it changed them by 1.30%.

#### Widths

A mode decays into two others, or merges with one, at a rate given by the golden rule, and its width is that rate over 2π. The sum runs over a mesh of 72 wave vectors, of which 38 are distinct, with tetrahedra for the conservation of energy. Natural isotopes add a width that doesn't depend on temperature. Widths here are full widths in THz, and a lifetime is τ = 1/(2π × width). These are the optical modes at Γ. The rule fails for a mode that is wider than its frequency, and overstates the isotopes' width in a flat branch. No separate long-range electric term is added to the phonons, so the splitting of longitudinal from transverse optical modes is missing at Γ and rough near it.

| Mode | THz | Width at 100 K | 300 K | 600 K | From isotopes | Lifetime at 300 K (ps) |
| --- | --- | --- | --- | --- | --- | --- |
| 4 | 0.79 | 0.0024 | 0.0084 | 0.0172 | 0.0000 | 18.9 |
| 5 | 0.87 | 0.0037 | 0.0128 | 0.0260 | 0.0000 | 12.4 |
| 6 | 0.99 | 0.0074 | 0.0256 | 0.0519 | 0.0002 | 6.18 |
| 7 | 1.06 | 0.0035 | 0.0127 | 0.0259 | 0.0001 | 12.4 |
| 8 | 1.11 | 0.0044 | 0.0157 | 0.0320 | 0.0003 | 9.97 |
| 9 | 1.16 | 0.0057 | 0.0205 | 0.0418 | 0.0003 | 7.64 |
| 10 | 1.17 | 0.0045 | 0.0165 | 0.0338 | 0.0002 | 9.50 |
| 11 | 1.23 | 0.0029 | 0.0116 | 0.0239 | 0.0002 | 13.5 |
| 12 | 1.28 | 0.0030 | 0.0112 | 0.0230 | 0.0003 | 13.9 |
| 13 | 1.30 | 0.0043 | 0.0159 | 0.0325 | 0.0003 | 9.84 |
| 14 | 1.33 | 0.0038 | 0.0142 | 0.0291 | 0.0003 | 10.9 |
| 15 | 1.37 | 0.0054 | 0.0196 | 0.0402 | 0.0005 | 7.90 |
| 16 | 1.50 | 0.0031 | 0.0120 | 0.0248 | 0.0005 | 12.7 |
| 17 | 1.53 | 0.0052 | 0.0199 | 0.0410 | 0.0004 | 7.81 |
| 18 | 1.58 | 0.0037 | 0.0144 | 0.0297 | 0.0007 | 10.5 |
| 19 | 1.64 | 0.0053 | 0.0200 | 0.0412 | 0.0009 | 7.58 |
| 20 | 1.69 | 0.0070 | 0.0261 | 0.0534 | 0.0005 | 5.99 |
| 21 | 1.71 | 0.0049 | 0.0181 | 0.0372 | 0.0004 | 8.58 |
| 22 | 1.77 | 0.0068 | 0.0265 | 0.0547 | 0.0003 | 5.94 |
| 23 | 1.81 | 0.0058 | 0.0241 | 0.0503 | 0.0006 | 6.46 |
| 24 | 1.83 | 0.0082 | 0.0297 | 0.0608 | 0.0005 | 5.27 |
| 25 | 1.85 | 0.0071 | 0.0271 | 0.0559 | 0.0007 | 5.72 |
| 26 | 1.88 | 0.0070 | 0.0266 | 0.0547 | 0.0008 | 5.81 |
| 27 | 1.94 | 0.0092 | 0.0353 | 0.0729 | 0.0003 | 4.47 |
| 28 | 1.97 | 0.0074 | 0.0280 | 0.0576 | 0.0006 | 5.56 |
| 29 | 2.02 | 0.0084 | 0.0325 | 0.0670 | 0.0003 | 4.85 |
| 30 | 2.05 | 0.0077 | 0.0328 | 0.0687 | 0.0004 | 4.78 |
| 31 | 2.07 | 0.0075 | 0.0338 | 0.0711 | 0.0004 | 4.65 |
| 32 | 2.08 | 0.0098 | 0.0370 | 0.0762 | 0.0015 | 4.13 |
| 33 | 2.09 | 0.0086 | 0.0326 | 0.0671 | 0.0011 | 4.73 |
| 34 | 2.14 | 0.0085 | 0.0364 | 0.0763 | 0.0004 | 4.32 |
| 35 | 2.19 | 0.0107 | 0.0375 | 0.0766 | 0.0006 | 4.18 |
| 36 | 2.22 | 0.0114 | 0.0406 | 0.0830 | 0.0007 | 3.85 |
| 37 | 2.28 | 0.0116 | 0.0395 | 0.0802 | 0.0015 | 3.88 |
| 38 | 2.32 | 0.0121 | 0.0426 | 0.0870 | 0.0006 | 3.68 |
| 39 | 2.48 | 0.0125 | 0.0430 | 0.0877 | 0.0004 | 3.66 |
| 40 | 2.57 | 0.0245 | 0.0820 | 0.1662 | 0.0007 | 1.93 |
| 41 | 2.62 | 0.0233 | 0.0799 | 0.1625 | 0.0011 | 1.96 |
| 42 | 2.63 | 0.0153 | 0.0521 | 0.1059 | 0.0013 | 2.98 |
| 43 | 2.81 | 0.0171 | 0.0595 | 0.1215 | 0.0008 | 2.64 |
| 44 | 2.92 | 0.0384 | 0.1249 | 0.2524 | 0.0013 | 1.26 |
| 45 | 2.94 | 0.0208 | 0.0699 | 0.1419 | 0.0014 | 2.24 |
| 46 | 3.02 | 0.0135 | 0.0615 | 0.1296 | 0.0003 | 2.57 |
| 47 | 3.08 | 0.0250 | 0.0840 | 0.1705 | 0.0014 | 1.86 |
| 48 | 3.13 | 0.0193 | 0.0736 | 0.1522 | 0.0024 | 2.10 |
| 49 | 3.22 | 0.0233 | 0.0830 | 0.1700 | 0.0006 | 1.90 |
| 50 | 3.25 | 0.0188 | 0.0673 | 0.1378 | 0.0020 | 2.30 |
| 51 | 3.32 | 0.0234 | 0.0826 | 0.1688 | 0.0021 | 1.88 |
| 52 | 3.39 | 0.0199 | 0.0758 | 0.1568 | 0.0018 | 2.05 |
| 53 | 3.45 | 0.0164 | 0.0614 | 0.1266 | 0.0025 | 2.49 |
| 54 | 3.53 | 0.0171 | 0.0692 | 0.1445 | 0.0017 | 2.25 |
| 55 | 3.54 | 0.0222 | 0.0817 | 0.1679 | 0.0009 | 1.93 |
| 56 | 3.55 | 0.0199 | 0.0725 | 0.1492 | 0.0047 | 2.06 |
| 57 | 3.62 | 0.0141 | 0.0657 | 0.1393 | 0.0004 | 2.41 |
| 58 | 3.66 | 0.0241 | 0.0843 | 0.1720 | 0.0026 | 1.83 |
| 59 | 3.72 | 0.0657 | 0.1994 | 0.3996 | 0.0109 | 0.757 |
| 60 | 3.78 | 0.0189 | 0.0712 | 0.1469 | 0.0020 | 2.17 |
| 61 | 3.80 | 0.0235 | 0.0933 | 0.1938 | 0.0011 | 1.69 |
| 62 | 3.86 | 0.0186 | 0.0721 | 0.1493 | 0.0008 | 2.18 |
| 63 | 3.87 | 0.0278 | 0.0928 | 0.1888 | 0.0009 | 1.70 |
| 64 | 4.00 | 0.0188 | 0.0840 | 0.1780 | 0.0002 | 1.89 |
| 65 | 4.03 | 0.0203 | 0.0756 | 0.1560 | 0.0010 | 2.08 |
| 66 | 4.08 | 0.0262 | 0.1005 | 0.2081 | 0.0013 | 1.56 |
| 67 | 4.11 | 0.0336 | 0.1224 | 0.2515 | 0.0044 | 1.26 |
| 68 | 4.15 | 0.0391 | 0.1308 | 0.2659 | 0.0066 | 1.16 |
| 69 | 4.19 | 0.0427 | 0.1569 | 0.3228 | 0.0023 | 1.00 |
| 70 | 4.25 | 0.0377 | 0.1331 | 0.2725 | 0.0021 | 1.18 |
| 71 | 4.29 | 0.0310 | 0.1060 | 0.2163 | 0.0034 | 1.45 |
| 72 | 4.38 | 0.0441 | 0.1358 | 0.2728 | 0.0043 | 1.14 |
| 73 | 4.46 | 0.0399 | 0.1264 | 0.2549 | 0.0388 | 0.963 |
| 74 | 4.52 | 0.0342 | 0.1158 | 0.2356 | 0.0034 | 1.34 |
| 75 | 4.60 | 0.0346 | 0.1216 | 0.2488 | 0.0074 | 1.23 |
| 76 | 4.64 | 0.0380 | 0.1185 | 0.2387 | 0.0264 | 1.10 |
| 77 | 4.73 | 0.0445 | 0.1542 | 0.3148 | 0.0013 | 1.02 |
| 78 | 4.75 | 0.0320 | 0.1226 | 0.2537 | 0.0106 | 1.19 |
| 79 | 4.80 | 0.0303 | 0.0995 | 0.2016 | 0.0225 | 1.30 |
| 80 | 4.82 | 0.0305 | 0.1026 | 0.2087 | 0.0137 | 1.37 |
| 81 | 4.92 | 0.0354 | 0.1370 | 0.2835 | 0.0026 | 1.14 |
| 82 | 4.93 | 0.0319 | 0.0991 | 0.1993 | 0.0482 | 1.08 |
| 83 | 4.94 | 0.0375 | 0.1196 | 0.2415 | 0.0324 | 1.05 |
| 84 | 5.00 | 0.0309 | 0.1087 | 0.2229 | 0.0341 | 1.11 |
| 85 | 5.01 | 0.0338 | 0.1368 | 0.2854 | 0.0017 | 1.15 |
| 86 | 5.06 | 0.0292 | 0.1122 | 0.2324 | 0.0045 | 1.36 |
| 87 | 5.14 | 0.0296 | 0.0968 | 0.1964 | 0.0427 | 1.14 |
| 88 | 5.18 | 0.0278 | 0.1053 | 0.2177 | 0.0033 | 1.47 |
| 89 | 5.21 | 0.0211 | 0.0756 | 0.1553 | 0.0106 | 1.85 |
| 90 | 5.27 | 0.0175 | 0.0539 | 0.1086 | 0.0455 | 1.60 |
| 91 | 5.31 | 0.0248 | 0.0816 | 0.1661 | 0.0083 | 1.77 |
| 92 | 5.36 | 0.0252 | 0.0782 | 0.1579 | 0.0736 | 1.05 |
| 93 | 5.38 | 0.0302 | 0.0919 | 0.1849 | 0.0352 | 1.25 |
| 94 | 5.43 | 0.0276 | 0.0947 | 0.1939 | 0.0090 | 1.53 |
| 95 | 5.46 | 0.0242 | 0.0746 | 0.1505 | 0.0199 | 1.68 |
| 96 | 5.49 | 0.0255 | 0.0844 | 0.1721 | 0.0277 | 1.42 |
| 97 | 5.51 | 0.0215 | 0.0659 | 0.1326 | 0.0133 | 2.01 |
| 98 | 5.55 | 0.0299 | 0.1082 | 0.2233 | 0.0021 | 1.44 |
| 99 | 5.61 | 0.0342 | 0.1321 | 0.2752 | 0.0017 | 1.19 |
| 100 | 5.65 | 0.0262 | 0.0798 | 0.1608 | 0.0100 | 1.77 |
| 101 | 5.71 | 0.0215 | 0.0689 | 0.1398 | 0.1635 | 0.685 |
| 102 | 5.74 | 0.0204 | 0.0601 | 0.1205 | 0.0666 | 1.26 |
| 103 | 5.76 | 0.0248 | 0.0763 | 0.1540 | 0.0705 | 1.08 |
| 104 | 5.80 | 0.0442 | 0.1694 | 0.3514 | 0.0035 | 0.921 |
| 105 | 5.84 | 0.0231 | 0.0739 | 0.1499 | 0.0236 | 1.63 |
| 106 | 5.91 | 0.0397 | 0.1558 | 0.3240 | 0.0008 | 1.02 |
| 107 | 5.94 | 0.0235 | 0.0691 | 0.1383 | 0.0827 | 1.05 |
| 108 | 5.97 | 0.0253 | 0.0779 | 0.1572 | 0.0357 | 1.40 |
| 109 | 6.01 | 0.0397 | 0.1587 | 0.3314 | 0.0048 | 0.973 |
| 110 | 6.06 | 0.0306 | 0.1088 | 0.2236 | 0.0076 | 1.37 |
| 111 | 6.10 | 0.0383 | 0.1266 | 0.2580 | 0.0108 | 1.16 |
| 112 | 6.14 | 0.0350 | 0.1044 | 0.2097 | 0.1094 | 0.744 |
| 113 | 6.15 | 0.0543 | 0.1694 | 0.3424 | 0.0328 | 0.787 |
| 114 | 6.20 | 0.0422 | 0.1257 | 0.2525 | 0.0547 | 0.882 |
| 115 | 6.24 | 0.0455 | 0.1498 | 0.3052 | 0.0315 | 0.878 |
| 116 | 6.29 | 0.0661 | 0.2146 | 0.4367 | 0.0365 | 0.634 |
| 117 | 6.32 | 0.0566 | 0.1985 | 0.4077 | 0.0170 | 0.739 |
| 118 | 6.34 | 0.0592 | 0.1821 | 0.3678 | 0.0205 | 0.785 |
| 119 | 6.38 | 0.0532 | 0.1788 | 0.3659 | 0.0357 | 0.742 |
| 120 | 6.43 | 0.0611 | 0.2394 | 0.5005 | 0.0153 | 0.625 |
| 121 | 6.51 | 0.0548 | 0.1673 | 0.3374 | 0.0168 | 0.865 |
| 122 | 6.57 | 0.0544 | 0.2123 | 0.4421 | 0.0063 | 0.728 |
| 123 | 6.58 | 0.0571 | 0.2005 | 0.4120 | 0.0102 | 0.756 |
| 124 | 6.61 | 0.0431 | 0.1687 | 0.3518 | 0.0005 | 0.940 |
| 125 | 6.71 | 0.0589 | 0.2050 | 0.4207 | 0.0001 | 0.776 |
| 126 | 6.87 | 0.0447 | 0.1632 | 0.3369 | 0.0000 | 0.975 |
| 127 | 6.88 | 0.0422 | 0.1594 | 0.3298 | 0.0000 | 0.999 |
| 128 | 7.02 | 0.0608 | 0.1976 | 0.4015 | 0.0001 | 0.805 |
| 129 | 7.11 | 0.0535 | 0.1849 | 0.3787 | 0.0002 | 0.860 |
| 130 | 7.14 | 0.0394 | 0.1360 | 0.2786 | 0.0000 | 1.17 |
| 131 | 7.22 | 0.0682 | 0.2144 | 0.4340 | 0.0003 | 0.742 |
| 132 | 7.36 | 0.0755 | 0.2341 | 0.4732 | 0.0007 | 0.678 |
| 133 | 7.42 | 0.0686 | 0.2082 | 0.4195 | 0.0000 | 0.764 |
| 134 | 7.47 | 0.0660 | 0.2098 | 0.4256 | 0.0000 | 0.759 |
| 135 | 7.58 | 0.0700 | 0.2112 | 0.4251 | 0.0000 | 0.754 |
| 136 | 7.69 | 0.0808 | 0.2477 | 0.5002 | 0.0000 | 0.642 |
| 137 | 7.77 | 0.0688 | 0.2048 | 0.4115 | 0.0000 | 0.777 |
| 138 | 7.81 | 0.0744 | 0.2207 | 0.4434 | 0.0000 | 0.721 |
| 139 | 7.84 | 0.0654 | 0.1926 | 0.3861 | 0.0000 | 0.826 |
| 140 | 8.03 | 0.0795 | 0.2298 | 0.4600 | 0.0000 | 0.693 |
| 141 | 8.13 | 0.0849 | 0.2459 | 0.4923 | 0.0000 | 0.647 |
| 142 | 8.16 | 0.1081 | 0.3046 | 0.6080 | 0.0000 | 0.522 |
| 143 | 8.33 | 0.0631 | 0.1920 | 0.3872 | 0.0000 | 0.829 |
| 144 | 8.41 | 0.0636 | 0.1771 | 0.3531 | 0.0000 | 0.898 |
| 145 | 8.48 | 0.0809 | 0.2354 | 0.4721 | 0.0000 | 0.676 |
| 146 | 8.56 | 0.0676 | 0.1931 | 0.3860 | 0.0000 | 0.824 |
| 147 | 8.60 | 0.0675 | 0.1909 | 0.3809 | 0.0000 | 0.834 |
| 148 | 8.68 | 0.0618 | 0.1751 | 0.3494 | 0.0000 | 0.909 |
| 149 | 8.69 | 0.0670 | 0.2009 | 0.4040 | 0.0000 | 0.792 |
| 150 | 8.73 | 0.0801 | 0.2299 | 0.4602 | 0.0000 | 0.692 |
| 151 | 8.80 | 0.0802 | 0.2402 | 0.4831 | 0.0000 | 0.663 |
| 152 | 8.87 | 0.0898 | 0.2553 | 0.5103 | 0.0000 | 0.623 |
| 153 | 8.96 | 0.0770 | 0.2121 | 0.4218 | 0.0000 | 0.750 |
| 154 | 8.98 | 0.0737 | 0.2016 | 0.4004 | 0.0000 | 0.790 |
| 155 | 9.04 | 0.0713 | 0.1919 | 0.3805 | 0.0000 | 0.829 |
| 156 | 9.08 | 0.0666 | 0.1866 | 0.3720 | 0.0000 | 0.853 |
| 157 | 9.22 | 0.0737 | 0.1977 | 0.3920 | 0.0000 | 0.805 |
| 158 | 9.33 | 0.0806 | 0.2092 | 0.4127 | 0.0000 | 0.761 |
| 159 | 9.40 | 0.1401 | 0.3594 | 0.7083 | 0.0000 | 0.443 |
| 160 | 9.48 | 0.1139 | 0.2981 | 0.5892 | 0.0000 | 0.534 |
| 161 | 9.65 | 0.1093 | 0.2785 | 0.5481 | 0.0000 | 0.571 |
| 162 | 9.68 | 0.0745 | 0.1914 | 0.3773 | 0.0000 | 0.831 |
| 163 | 9.81 | 0.1058 | 0.2634 | 0.5166 | 0.0000 | 0.604 |
| 164 | 9.85 | 0.0820 | 0.2035 | 0.3987 | 0.0000 | 0.782 |
| 165 | 9.91 | 0.0803 | 0.1958 | 0.3824 | 0.0000 | 0.813 |
| 166 | 10.06 | 0.1616 | 0.3896 | 0.7603 | 0.0000 | 0.408 |
| 167 | 10.14 | 0.1516 | 0.3701 | 0.7238 | 0.0000 | 0.430 |
| 168 | 10.45 | 0.1064 | 0.2542 | 0.4949 | 0.0001 | 0.626 |
| 169 | 10.58 | 0.0943 | 0.2260 | 0.4404 | 0.0001 | 0.704 |
| 170 | 10.61 | 0.1847 | 0.4338 | 0.8431 | 0.0000 | 0.367 |
| 171 | 10.72 | 0.1452 | 0.3367 | 0.6526 | 0.0001 | 0.473 |
| 172 | 10.94 | 0.1391 | 0.3198 | 0.6189 | 0.0001 | 0.498 |
| 173 | 11.35 | 0.1689 | 0.3747 | 0.7211 | 0.0000 | 0.425 |
| 174 | 11.74 | 0.1589 | 0.3458 | 0.6633 | 0.0000 | 0.460 |
| 175 | 12.01 | 0.1868 | 0.4044 | 0.7748 | 0.0000 | 0.394 |
| 176 | 12.39 | 0.2835 | 0.5821 | 1.1061 | 0.0000 | 0.273 |
| 177 | 12.51 | 0.2559 | 0.5247 | 0.9966 | 0.0000 | 0.303 |
| 178 | 12.77 | 0.3715 | 0.7476 | 1.4153 | 0.0000 | 0.213 |
| 179 | 12.81 | 0.4965 | 0.9897 | 1.8709 | 0.0000 | 0.161 |
| 180 | 13.01 | 0.3732 | 0.7523 | 1.4237 | 0.0000 | 0.212 |

Over the whole mesh at 300 K, with the branches numbered by frequency and the means weighted by heat capacity:

| Branch | Mean THz | Heat capacity (kJ/(m³ K)) | Mean speed (km/s) | Mean width (THz) | Particle conductivity (mW/(m K)) |
| --- | --- | --- | --- | --- | --- |
| 1 | 0.68 | 10.5 | 0.992 | 0.0090 | 174.1 |
| 2 | 0.81 | 10.5 | 0.973 | 0.0102 | 179.5 |
| 3 | 0.92 | 10.5 | 0.695 | 0.0141 | 48.9 |
| 4 | 1.00 | 10.6 | 0.524 | 0.0134 | 18.1 |
| 5 | 1.06 | 10.6 | 0.505 | 0.0172 | 22.3 |
| 6 | 1.12 | 10.6 | 0.398 | 0.0165 | 8.0 |
| 7 | 1.16 | 10.6 | 0.367 | 0.0170 | 6.1 |
| 8 | 1.21 | 10.6 | 0.352 | 0.0168 | 6.2 |
| 9 | 1.25 | 10.6 | 0.384 | 0.0186 | 6.3 |
| 10 | 1.29 | 10.6 | 0.356 | 0.0173 | 7.4 |
| 11 | 1.33 | 10.6 | 0.374 | 0.0177 | 6.4 |
| 12 | 1.37 | 10.6 | 0.304 | 0.0171 | 4.3 |
| 13 | 1.41 | 10.6 | 0.301 | 0.0179 | 3.9 |
| 14 | 1.45 | 10.6 | 0.305 | 0.0178 | 5.1 |
| 15 | 1.49 | 10.6 | 0.359 | 0.0185 | 8.5 |
| 16 | 1.52 | 10.6 | 0.302 | 0.0184 | 5.2 |
| 17 | 1.56 | 10.6 | 0.240 | 0.0199 | 2.2 |
| 18 | 1.59 | 10.6 | 0.229 | 0.0194 | 1.9 |
| 19 | 1.63 | 10.6 | 0.296 | 0.0207 | 3.0 |
| 20 | 1.66 | 10.6 | 0.249 | 0.0205 | 2.1 |
| 21 | 1.69 | 10.6 | 0.232 | 0.0220 | 1.8 |
| 22 | 1.72 | 10.6 | 0.314 | 0.0225 | 3.5 |
| 23 | 1.75 | 10.6 | 0.273 | 0.0226 | 2.6 |
| 24 | 1.79 | 10.6 | 0.194 | 0.0238 | 1.2 |
| 25 | 1.82 | 10.6 | 0.252 | 0.0249 | 2.0 |
| 26 | 1.86 | 10.6 | 0.227 | 0.0269 | 1.4 |
| 27 | 1.89 | 10.6 | 0.223 | 0.0254 | 1.6 |
| 28 | 1.92 | 10.6 | 0.239 | 0.0271 | 1.6 |
| 29 | 1.96 | 10.6 | 0.233 | 0.0288 | 1.3 |
| 30 | 2.01 | 10.6 | 0.296 | 0.0295 | 3.1 |
| 31 | 2.05 | 10.6 | 0.263 | 0.0321 | 1.7 |
| 32 | 2.10 | 10.6 | 0.241 | 0.0343 | 1.5 |
| 33 | 2.14 | 10.6 | 0.312 | 0.0338 | 2.6 |
| 34 | 2.20 | 10.6 | 0.335 | 0.0360 | 3.0 |
| 35 | 2.24 | 10.6 | 0.478 | 0.0398 | 4.9 |
| 36 | 2.30 | 10.6 | 0.607 | 0.0389 | 10.4 |
| 37 | 2.37 | 10.5 | 0.363 | 0.0440 | 2.6 |
| 38 | 2.44 | 10.5 | 0.512 | 0.0502 | 4.2 |
| 39 | 2.52 | 10.5 | 0.517 | 0.0548 | 5.2 |
| 40 | 2.63 | 10.5 | 0.397 | 0.0741 | 1.9 |
| 41 | 2.69 | 10.5 | 0.513 | 0.0754 | 3.9 |
| 42 | 2.75 | 10.5 | 0.842 | 0.0708 | 8.8 |
| 43 | 2.81 | 10.5 | 0.642 | 0.0769 | 7.1 |
| 44 | 2.87 | 10.5 | 0.589 | 0.0804 | 4.7 |
| 45 | 2.94 | 10.5 | 0.717 | 0.0736 | 6.5 |
| 46 | 3.01 | 10.5 | 0.227 | 0.0770 | 0.6 |
| 47 | 3.07 | 10.5 | 0.211 | 0.0746 | 0.4 |
| 48 | 3.14 | 10.4 | 0.331 | 0.0726 | 1.3 |
| 49 | 3.19 | 10.4 | 0.328 | 0.0735 | 1.4 |
| 50 | 3.25 | 10.4 | 0.426 | 0.0743 | 2.0 |
| 51 | 3.31 | 10.4 | 0.415 | 0.0788 | 2.1 |
| 52 | 3.37 | 10.4 | 0.482 | 0.0793 | 2.4 |
| 53 | 3.42 | 10.4 | 0.290 | 0.0782 | 1.1 |
| 54 | 3.47 | 10.4 | 0.465 | 0.0761 | 3.7 |
| 55 | 3.52 | 10.4 | 0.237 | 0.0744 | 0.7 |
| 56 | 3.56 | 10.4 | 0.187 | 0.0806 | 0.4 |
| 57 | 3.62 | 10.4 | 0.274 | 0.0795 | 0.7 |
| 58 | 3.66 | 10.4 | 0.195 | 0.1157 | 0.3 |
| 59 | 3.70 | 10.4 | 0.191 | 0.1086 | 0.3 |
| 60 | 3.74 | 10.4 | 0.155 | 0.1075 | 0.2 |
| 61 | 3.79 | 10.4 | 0.267 | 0.0853 | 0.7 |
| 62 | 3.82 | 10.3 | 0.394 | 0.0754 | 1.7 |
| 63 | 3.87 | 10.3 | 0.367 | 0.0857 | 1.4 |
| 64 | 3.97 | 10.3 | 0.405 | 0.0895 | 2.0 |
| 65 | 4.03 | 10.3 | 0.373 | 0.0998 | 1.5 |
| 66 | 4.10 | 10.3 | 0.197 | 0.1440 | 0.2 |
| 67 | 4.14 | 10.3 | 0.292 | 0.1401 | 0.6 |
| 68 | 4.19 | 10.3 | 0.261 | 0.1346 | 0.4 |
| 69 | 4.25 | 10.3 | 0.210 | 0.1312 | 0.3 |
| 70 | 4.31 | 10.3 | 0.305 | 0.1255 | 0.6 |
| 71 | 4.37 | 10.2 | 0.238 | 0.1303 | 0.3 |
| 72 | 4.43 | 10.2 | 0.205 | 0.1512 | 0.2 |
| 73 | 4.49 | 10.2 | 0.184 | 0.1537 | 0.2 |
| 74 | 4.55 | 10.2 | 0.368 | 0.1442 | 0.9 |
| 75 | 4.61 | 10.2 | 0.265 | 0.1423 | 0.4 |
| 76 | 4.66 | 10.2 | 0.196 | 0.1430 | 0.2 |
| 77 | 4.70 | 10.2 | 0.204 | 0.1427 | 0.3 |
| 78 | 4.76 | 10.2 | 0.210 | 0.1373 | 0.2 |
| 79 | 4.80 | 10.2 | 0.127 | 0.1430 | 0.1 |
| 80 | 4.84 | 10.2 | 0.139 | 0.1459 | 0.1 |
| 81 | 4.89 | 10.1 | 0.180 | 0.1386 | 0.2 |
| 82 | 4.94 | 10.1 | 0.144 | 0.1438 | 0.1 |
| 83 | 4.97 | 10.1 | 0.129 | 0.1406 | 0.1 |
| 84 | 5.00 | 10.1 | 0.144 | 0.1386 | 0.1 |
| 85 | 5.04 | 10.1 | 0.340 | 0.1316 | 0.7 |
| 86 | 5.10 | 10.1 | 0.340 | 0.1276 | 0.7 |
| 87 | 5.17 | 10.1 | 0.129 | 0.1150 | 0.1 |
| 88 | 5.22 | 10.1 | 0.144 | 0.1079 | 0.1 |
| 89 | 5.26 | 10.1 | 0.166 | 0.0969 | 0.2 |
| 90 | 5.30 | 10.1 | 0.154 | 0.0968 | 0.2 |
| 91 | 5.33 | 10.0 | 0.136 | 0.1050 | 0.1 |
| 92 | 5.36 | 10.0 | 0.142 | 0.1123 | 0.1 |
| 93 | 5.39 | 10.0 | 0.135 | 0.1144 | 0.1 |
| 94 | 5.42 | 10.0 | 0.178 | 0.1060 | 0.2 |
| 95 | 5.45 | 10.0 | 0.119 | 0.1091 | 0.1 |
| 96 | 5.48 | 10.0 | 0.146 | 0.1074 | 0.1 |
| 97 | 5.52 | 10.0 | 0.126 | 0.1076 | 0.1 |
| 98 | 5.56 | 10.0 | 0.125 | 0.1250 | 0.1 |
| 99 | 5.60 | 10.0 | 0.142 | 0.1173 | 0.1 |
| 100 | 5.66 | 10.0 | 0.130 | 0.1026 | 0.1 |
| 101 | 5.70 | 10.0 | 0.100 | 0.1381 | 0.1 |
| 102 | 5.72 | 10.0 | 0.112 | 0.1158 | 0.1 |
| 103 | 5.75 | 9.9 | 0.152 | 0.1268 | 0.1 |
| 104 | 5.79 | 9.9 | 0.171 | 0.1256 | 0.3 |
| 105 | 5.83 | 9.9 | 0.256 | 0.1308 | 0.4 |
| 106 | 5.87 | 9.9 | 0.267 | 0.1184 | 0.6 |
| 107 | 5.92 | 9.9 | 0.122 | 0.1426 | 0.1 |
| 108 | 5.97 | 9.9 | 0.118 | 0.1596 | 0.1 |
| 109 | 6.03 | 9.9 | 0.143 | 0.1450 | 0.1 |
| 110 | 6.06 | 9.9 | 0.300 | 0.1374 | 0.7 |
| 111 | 6.11 | 9.9 | 0.108 | 0.1627 | 0.1 |
| 112 | 6.14 | 9.9 | 0.088 | 0.2175 | 0.0 |
| 113 | 6.17 | 9.8 | 0.092 | 0.2169 | 0.0 |
| 114 | 6.21 | 9.8 | 0.097 | 0.1799 | 0.0 |
| 115 | 6.24 | 9.8 | 0.097 | 0.2067 | 0.0 |
| 116 | 6.28 | 9.8 | 0.130 | 0.2199 | 0.1 |
| 117 | 6.32 | 9.8 | 0.116 | 0.2071 | 0.0 |
| 118 | 6.37 | 9.8 | 0.155 | 0.2310 | 0.1 |
| 119 | 6.40 | 9.8 | 0.206 | 0.2566 | 0.1 |
| 120 | 6.44 | 9.8 | 0.117 | 0.2432 | 0.0 |
| 121 | 6.50 | 9.8 | 0.205 | 0.2262 | 0.1 |
| 122 | 6.56 | 9.7 | 0.244 | 0.2075 | 0.2 |
| 123 | 6.61 | 9.7 | 0.169 | 0.2287 | 0.1 |
| 124 | 6.68 | 9.7 | 0.200 | 0.2001 | 0.2 |
| 125 | 6.80 | 9.7 | 0.236 | 0.1820 | 0.2 |
| 126 | 6.91 | 9.6 | 0.172 | 0.1819 | 0.1 |
| 127 | 6.97 | 9.6 | 0.189 | 0.1757 | 0.2 |
| 128 | 7.05 | 9.6 | 0.276 | 0.1851 | 0.4 |
| 129 | 7.12 | 9.6 | 0.272 | 0.1770 | 0.3 |
| 130 | 7.22 | 9.6 | 0.192 | 0.1744 | 0.1 |
| 131 | 7.29 | 9.5 | 0.217 | 0.1874 | 0.2 |
| 132 | 7.35 | 9.5 | 0.196 | 0.1828 | 0.1 |
| 133 | 7.47 | 9.5 | 0.348 | 0.1942 | 0.4 |
| 134 | 7.56 | 9.5 | 0.318 | 0.1976 | 0.3 |
| 135 | 7.62 | 9.4 | 0.216 | 0.2136 | 0.2 |
| 136 | 7.68 | 9.4 | 0.202 | 0.2188 | 0.2 |
| 137 | 7.73 | 9.4 | 0.222 | 0.2094 | 0.2 |
| 138 | 7.80 | 9.4 | 0.355 | 0.1930 | 0.5 |
| 139 | 7.88 | 9.4 | 0.282 | 0.2064 | 0.3 |
| 140 | 7.96 | 9.3 | 0.261 | 0.2304 | 0.2 |
| 141 | 8.02 | 9.3 | 0.394 | 0.2111 | 0.6 |
| 142 | 8.11 | 9.3 | 0.234 | 0.2340 | 0.1 |
| 143 | 8.21 | 9.3 | 0.505 | 0.2104 | 0.8 |
| 144 | 8.28 | 9.2 | 0.518 | 0.2429 | 0.7 |
| 145 | 8.33 | 9.2 | 0.518 | 0.2187 | 0.7 |
| 146 | 8.40 | 9.2 | 0.573 | 0.1955 | 1.1 |
| 147 | 8.56 | 9.1 | 0.281 | 0.2236 | 0.3 |
| 148 | 8.64 | 9.1 | 0.111 | 0.2043 | 0.0 |
| 149 | 8.70 | 9.1 | 0.142 | 0.2202 | 0.1 |
| 150 | 8.73 | 9.1 | 0.160 | 0.2101 | 0.1 |
| 151 | 8.86 | 9.1 | 0.290 | 0.2286 | 0.2 |
| 152 | 8.92 | 9.0 | 0.239 | 0.2008 | 0.2 |
| 153 | 9.03 | 9.0 | 0.174 | 0.2105 | 0.1 |
| 154 | 9.13 | 9.0 | 0.303 | 0.1986 | 0.3 |
| 155 | 9.24 | 8.9 | 0.486 | 0.2441 | 0.8 |
| 156 | 9.32 | 8.9 | 0.465 | 0.2352 | 0.7 |
| 157 | 9.42 | 8.9 | 0.574 | 0.2844 | 0.9 |
| 158 | 9.49 | 8.8 | 0.509 | 0.2710 | 0.7 |
| 159 | 9.57 | 8.8 | 0.483 | 0.2764 | 0.6 |
| 160 | 9.67 | 8.8 | 0.516 | 0.3111 | 0.5 |
| 161 | 9.74 | 8.8 | 0.341 | 0.3270 | 0.2 |
| 162 | 9.83 | 8.7 | 0.384 | 0.2633 | 0.4 |
| 163 | 9.93 | 8.7 | 0.396 | 0.2494 | 0.4 |
| 164 | 10.01 | 8.7 | 0.435 | 0.2806 | 0.4 |
| 165 | 10.08 | 8.6 | 0.516 | 0.2540 | 0.7 |
| 166 | 10.20 | 8.6 | 0.486 | 0.2939 | 0.5 |
| 167 | 10.29 | 8.6 | 0.446 | 0.3092 | 0.4 |
| 168 | 10.43 | 8.5 | 0.129 | 0.2740 | 0.0 |
| 169 | 10.58 | 8.5 | 0.216 | 0.2847 | 0.1 |
| 170 | 10.64 | 8.4 | 0.226 | 0.3148 | 0.1 |
| 171 | 10.70 | 8.4 | 0.102 | 0.2932 | 0.0 |
| 172 | 10.93 | 8.3 | 0.341 | 0.2671 | 0.3 |
| 173 | 11.60 | 8.1 | 1.044 | 0.4320 | 1.5 |
| 174 | 11.81 | 8.0 | 0.760 | 0.3860 | 0.9 |
| 175 | 12.07 | 7.9 | 0.196 | 0.3987 | 0.1 |
| 176 | 12.28 | 7.8 | 0.384 | 0.5007 | 0.2 |
| 177 | 12.41 | 7.8 | 0.368 | 0.5543 | 0.1 |
| 178 | 12.63 | 7.7 | 0.393 | 0.6742 | 0.1 |
| 179 | 12.76 | 7.6 | 0.324 | 0.8999 | 0.1 |
| 180 | 12.96 | 7.5 | 0.391 | 0.7710 | 0.1 |

The heat capacity comes to 1.77 MJ/(m³ K), and the last column to 0.666 W/(m K). The mean mode moves at 0.30 km/s and has a width of 0.14 THz, against a mean spacing between branches of 13.17/180 = 0.073 THz. Weighted by the particle conductivity, the median speed is 1.37 km/s, the median lifetime 23 ps and the median mean free path 36 nm.

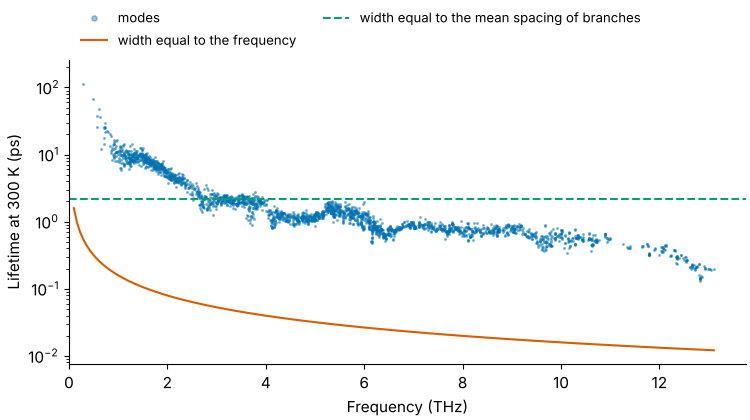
The lifetimes at 300 K of 2,500 modes of S4, picked at random from the mesh's distinct wave vectors. Modes below the dashed line overlap their neighbours, as do some above it where branches crowd. Below the solid line a mode would hardly oscillate, and none of those drawn lies there.

#### The conductivity

Conductivities are in W/(m K). x, y and z are the Cartesian axes in which the conventional cell's unit vectors are a = (1.000, 0.000, 0.000), b = (0.009, 1.000, 0.000), c = (0.004, 0.394, 0.919).

| T (K) | xx | yy | zz | yz | xz | xy | Mean as particles | Mean between branches | Mean in total | Width ÷ frequency, capped at 100%, mean by heat capacity |
| --- | --- | --- | --- | --- | --- | --- | --- | --- | --- | --- |
| 50 | 7.118 | 4.013 | 6.620 | 0.892 | −0.234 | 0.187 | 5.871 | 0.046 | 5.917 | 0.2% |
| 100 | 2.960 | 1.635 | 2.791 | 0.437 | −0.087 | 0.062 | 2.302 | 0.160 | 2.462 | 0.6% |
| 150 | 1.991 | 1.070 | 1.891 | 0.326 | −0.054 | 0.035 | 1.412 | 0.239 | 1.651 | 1.0% |
| 200 | 1.583 | 0.831 | 1.512 | 0.281 | −0.041 | 0.024 | 1.024 | 0.285 | 1.309 | 1.5% |
| 300 | 1.208 | 0.616 | 1.167 | 0.236 | −0.029 | 0.014 | 0.666 | 0.332 | 0.997 | 2.3% |
| 400 | 1.025 | 0.517 | 1.000 | 0.212 | −0.023 | 0.009 | 0.495 | 0.353 | 0.848 | 3.1% |
| 500 | 0.915 | 0.461 | 0.899 | 0.195 | −0.019 | 0.007 | 0.394 | 0.364 | 0.758 | 3.9% |
| 600 | 0.840 | 0.425 | 0.831 | 0.182 | −0.017 | 0.005 | 0.328 | 0.370 | 0.698 | 4.7% |
| 750 | 0.763 | 0.391 | 0.760 | 0.167 | −0.014 | 0.003 | 0.262 | 0.376 | 0.638 | 5.9% |
| 900 | 0.710 | 0.370 | 0.711 | 0.156 | −0.013 | 0.002 | 0.218 | 0.379 | 0.597 | 7.1% |

At 300 K the principal values are 0.528, 1.20 and 1.26, and the terms between branches give 33% of the mean. From 300 to 600 K the mean goes as T to the power −0.51, where particles with a classical heat capacity would give −1. The value at 50 K hangs on few modes, and is the least sure.

With the heat capacity C, the mean conductivity gives the diffusivity κ/C, which sets how fast a change of temperature spreads, and the effusivity √(κC), which sets how much heat a surface takes up.

| T (K) | κ (W/(m K)) | C (MJ/(m³ K)) | Diffusivity (mm²/s) | Effusivity (W √s/(m² K)) |
| --- | --- | --- | --- | --- |
| 100 | 2.46 | 1.14 | 2.16 | 1680 |
| 300 | 0.997 | 1.77 | 0.562 | 1330 |
| 600 | 0.698 | 1.88 | 0.371 | 1150 |

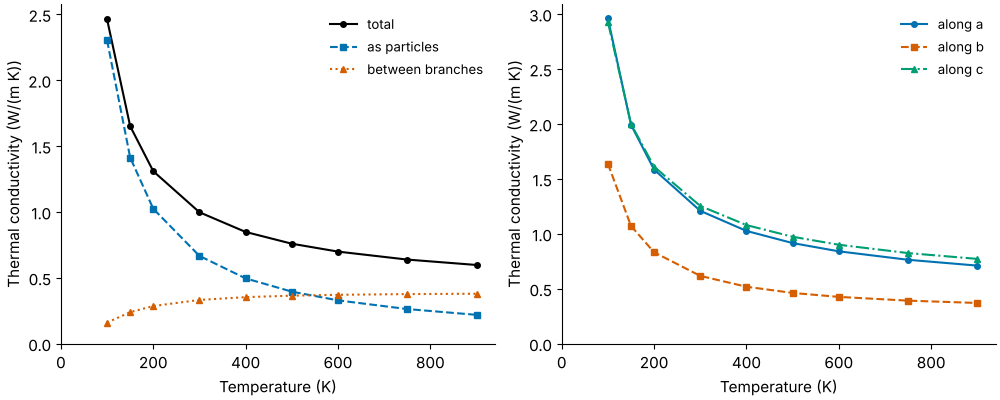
The lattice's thermal conductivity of S4, from the first run (on a mesh, with Lorentzian lines), as the mean over directions with its two parts (left), and in total along the conventional cell's axes (right).

#### Which phonons carry it

| Frequency (THz) | Particle conductivity at 300 K (mW/(m K)) |
| --- | --- |
| 0.00 to 0.66 | 290.5 |
| 0.66 to 1.32 | 189.2 |
| 1.32 to 1.98 | 57.0 |
| 1.98 to 2.64 | 40.6 |
| 2.64 to 3.30 | 38.0 |
| 3.30 to 3.96 | 17.3 |
| 3.96 to 4.62 | 4.9 |
| 4.62 to 5.28 | 3.3 |
| 5.28 to 5.94 | 3.1 |
| 5.94 to 6.60 | 1.8 |
| 6.60 to 7.26 | 1.5 |
| 7.26 to 7.92 | 2.2 |
| 7.92 to 8.58 | 4.5 |
| 8.58 to 9.24 | 1.9 |
| 9.24 to 9.90 | 4.1 |
| 9.90 to 10.56 | 2.2 |
| 10.56 to 11.22 | 0.6 |
| 11.22 to 11.88 | 1.9 |
| 11.88 to 12.54 | 0.8 |
| 12.54 to 13.20 | 0.3 |

| Mean free path up to (nm) | Share of the particle conductivity |
| --- | --- |
| 0.24 | 0.8% |
| 0.48 | 2.9% |
| 0.96 | 6.0% |
| 1.9 | 10.4% |
| 3.9 | 19.8% |
| 7.7 | 32.1% |
| 15 | 38.2% |
| 31 | 48.5% |
| 62 | 63.4% |
| 124 | 88.9% |

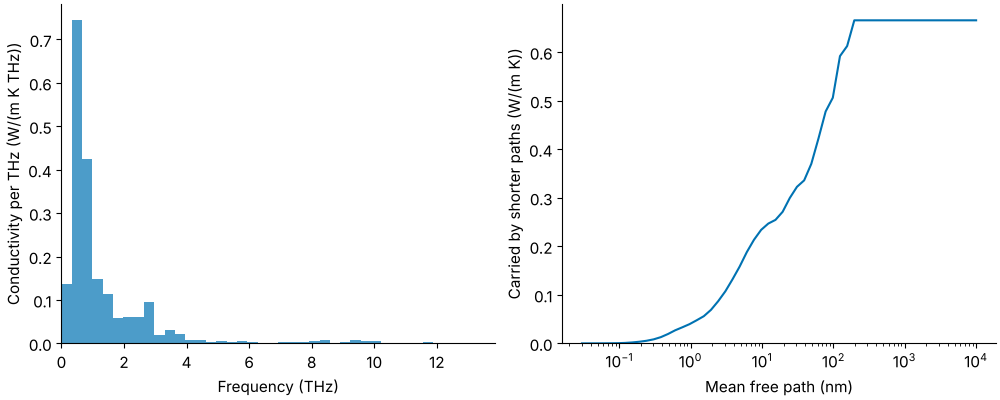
Which phonons of S4 carry the particle part of the conductivity at 300 K, by frequency (left) and accumulated over mean free path (right). Half of it comes from under 0.7 THz, and half from paths shorter than 36 nm.

Walls a distance L apart add a rate of about v/L to each mode. This is the mean conductivity with them, taking the terms between branches as unchanged, beside that of an isotopically pure crystal.

| T (K) | Large crystal | L = 10 nm | L = 30 nm | L = 100 nm | L = 1,000 nm | No isotopes |
| --- | --- | --- | --- | --- | --- | --- |
| 100 | 2.46 | 0.576 | 0.877 | 1.29 | 2.11 | 2.52 |
| 300 | 0.997 | 0.577 | 0.686 | 0.814 | 0.964 | 1.00 |
| 600 | 0.698 | 0.527 | 0.584 | 0.641 | 0.690 | 0.700 |

#### Convergence

At 300 K, as means over directions in W/(m K):

| Run | Wave vectors | Range of the constants (Å) | As particles | Between branches | Total |
| --- | --- | --- | --- | --- | --- |
| Main | 72 | 6.31 | 0.666 | 0.332 | 0.997 |
| Coarser mesh | 24 | 6.31 | 0.399 | 0.341 | 0.740 |
| Coarser mesh and shorter range | 24 | 5.17 | 0.415 | 0.341 | 0.756 |

The runs' differences give an error bar on the mean at 300 K. Where the finer mesh gives more, what a mesh misses is taken to go as its spacing.

| Source | Arithmetic | Change (W/(m K)) |
| --- | --- | --- |
| Mesh, carried on to an endless one | (0.997 − 0.740)/(∛(72/24) − 1) | 0.581 |
| Range of the constants | 0.756 − 0.740 | 0.016 |

The root of the sum of their squares is 0.581 W/(m K).

A finite mesh misses the longest sound waves, and relaxation times treat collisions that keep the crystal momentum as if they resisted the flow. Both tend to make the value too low, and leaving out four-phonon scattering and defects makes it too high.

### The polymorph's values

At 300 K the mean is 1.0 ± 0.6 W/(m K). That bar is the mean's alone, and covers the mesh and the range of the third-order constants, but those constants weren't tested against DFT for S4. It doesn't cover the harmonic supercell's size, four-phonon scattering, the shift of frequencies with temperature or defects, which may matter more.

At 300 K S4 conducts 1.21, 0.616 and 1.25 W/(m K) along its conventional axes a, b and c. Half of its particle part comes from mean free paths under 36 nm, and grains of 30 nm would bring the mean down to 0.686 W/(m K).

In S4 a coarser mesh changes the value at 300 K by −26%, so it isn't converged to better than that. The potential has no spins, so magnetic order, its heat capacity and its coupling to the lattice are left out. For Zn in S4 40% of the rms force isn't harmonic at 600 K, so that element's motion is rough from there. No separate long-range electric term is added to the phonons, so the splitting of longitudinal from transverse optical modes is missing at Γ and rough near it. The values are for a perfect crystal, and assume that the phase survives at each temperature.



## Inelastic neutron scattering of polymorph S4

The phonons here are calculated in the learned interatomic potential that was used for the structure search.

A neutron that creates a phonon loses that phonon's energy, so the scattering at each momentum transfer Q maps the spectrum. For one mode of angular frequency ω and eigenvector e, the strength is |Σ b·exp(−Q·U·Q/2)·(Q·e)/√m|²·(n + 1)·ħ/(2ω). Σ runs over the primitive cell's N atoms, b is the natural element's coherent scattering length in pymatgen's table, U the atom's mean square displacement, m its mass and n the mode's occupation. The dynamical matrix is taken at Q with the atoms' positions in its phases, so e already holds the phase factor through which the atoms interfere. S(Q, E) is the sum of the strengths in an energy bin, averaged over the directions of Q, and divided by N and by the bin's width. Modes under 0.1 THz are left out.

### Polymorph S4

The phonons are the learned potential's, from a supercell of 1980 atoms. In each of 40 shells of Q, 0.25 1/Å thick, 100 vectors were drawn at random. The table gives S(Q, E) in thousandths of fm² per meV and atom, averaged over ranges of Q in 1/Å. Empty rows are skipped. Below the optical modes the scattering comes from few of the vectors, and is the least sure. Warming fills the low modes, but its thermal factor also weakens every one-phonon line, so the warm spectrum can lie under the cold one at high energies.

| Energy (meV) | 20 K, Q 0 to 2 | 20 K, Q 2 to 4 | 20 K, Q 4 to 6 | 20 K, Q 6 to 8 | 20 K, Q 8 to 10 | 300 K, Q 2 to 10 |
| --- | --- | --- | --- | --- | --- | --- |
| 0.0 to 1.4 | 0.4 | 2.7 | 16.2 | 25.3 | 42.8 | 140.7 |
| 1.4 to 2.8 | 1.1 | 11.8 | 41.5 | 62.5 | 107.6 | 272.8 |
| 2.8 to 4.2 | 2.1 | 27.6 | 71.8 | 130.7 | 182.5 | 361.3 |
| 4.2 to 5.7 | 2.8 | 46.5 | 118.7 | 209.6 | 325.0 | 479.9 |
| 5.7 to 7.1 | 2.6 | 48.6 | 116.0 | 207.8 | 315.4 | 407.1 |
| 7.1 to 8.5 | 1.9 | 36.1 | 91.8 | 158.5 | 242.6 | 273.0 |
| 8.5 to 9.9 | 1.3 | 19.2 | 52.0 | 90.7 | 136.7 | 135.7 |
| 9.9 to 11.3 | 1.0 | 13.1 | 33.4 | 57.4 | 88.5 | 79.0 |
| 11.3 to 12.7 | 1.1 | 15.3 | 35.6 | 63.2 | 94.2 | 79.1 |
| 12.7 to 14.2 | 1.2 | 15.7 | 36.0 | 62.0 | 99.0 | 74.5 |
| 14.2 to 15.6 | 1.8 | 19.0 | 46.9 | 79.5 | 121.7 | 84.1 |
| 15.6 to 17.0 | 1.7 | 15.9 | 41.6 | 67.5 | 103.1 | 67.3 |
| 17.0 to 18.4 | 1.9 | 16.9 | 44.5 | 73.8 | 109.4 | 67.5 |
| 18.4 to 19.8 | 2.0 | 15.4 | 38.9 | 67.4 | 98.8 | 57.1 |
| 19.8 to 21.2 | 2.4 | 16.7 | 42.4 | 74.8 | 113.1 | 62.1 |
| 21.2 to 22.7 | 2.7 | 18.7 | 47.1 | 83.4 | 127.6 | 66.9 |
| 22.7 to 24.1 | 2.4 | 16.5 | 43.3 | 81.0 | 115.7 | 60.6 |
| 24.1 to 25.5 | 2.2 | 18.9 | 47.6 | 84.4 | 122.4 | 64.3 |
| 25.5 to 26.9 | 2.3 | 22.3 | 57.8 | 106.6 | 153.0 | 79.5 |
| 26.9 to 28.3 | 1.2 | 13.7 | 35.1 | 64.2 | 91.2 | 48.5 |
| 28.3 to 29.7 | 1.2 | 15.9 | 39.1 | 67.8 | 98.2 | 52.3 |
| 29.7 to 31.2 | 1.2 | 13.8 | 34.3 | 60.9 | 91.5 | 45.6 |
| 31.2 to 32.6 | 2.2 | 18.1 | 46.5 | 82.8 | 117.0 | 59.1 |
| 32.6 to 34.0 | 1.8 | 17.2 | 41.7 | 76.6 | 110.8 | 54.3 |
| 34.0 to 35.4 | 1.6 | 10.3 | 27.4 | 49.6 | 71.2 | 34.2 |
| 35.4 to 36.8 | 2.5 | 14.9 | 38.2 | 66.0 | 98.4 | 46.2 |
| 36.8 to 38.2 | 2.3 | 11.4 | 30.1 | 53.9 | 76.8 | 36.5 |
| 38.2 to 39.7 | 2.3 | 9.9 | 27.7 | 49.1 | 70.3 | 32.9 |
| 39.7 to 41.1 | 3.2 | 12.5 | 32.9 | 60.2 | 85.7 | 39.4 |
| 41.1 to 42.5 | 2.2 | 7.9 | 21.9 | 41.8 | 59.0 | 26.7 |
| 42.5 to 43.9 | 1.8 | 7.7 | 20.6 | 36.5 | 51.0 | 22.8 |
| 43.9 to 45.3 | 1.6 | 5.6 | 17.2 | 31.2 | 46.3 | 19.0 |
| 45.3 to 46.7 | 0.2 | 0.7 | 2.1 | 3.6 | 6.3 | 2.3 |
| 46.7 to 48.2 | 0.5 | 1.4 | 3.9 | 6.6 | 10.5 | 4.1 |
| 48.2 to 49.6 | 0.5 | 2.2 | 5.8 | 10.8 | 15.4 | 6.6 |
| 49.6 to 51.0 | 1.1 | 4.9 | 11.9 | 21.2 | 32.5 | 13.4 |
| 51.0 to 52.4 | 1.3 | 4.8 | 11.7 | 22.5 | 32.0 | 13.5 |
| 52.4 to 53.8 | 1.2 | 4.6 | 9.8 | 19.1 | 28.0 | 11.7 |
| 53.8 to 55.2 | 0.2 | 0.6 | 1.1 | 2.1 | 4.1 | 1.5 |

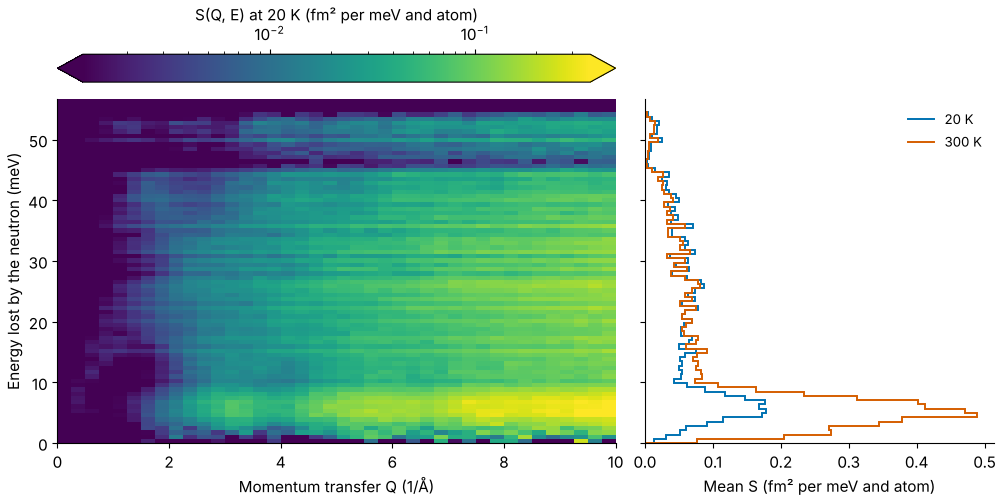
The coherent one-phonon scattering by a powder of S4 at 20 K (left, on a logarithmic scale), and its mean over Q from 2 to 10 1/Å at two temperatures (right). The speckle comes from sampling 100 vectors in each shell of Q.

These are the peaks of the mean spectrum at 20 K. A peak is a bin, 0.71 meV wide, that stands over three combined standard errors above the dip between it and any higher one. The search starts after the first bin that lies wholly above 0.1 THz, and at most the ten highest are listed.

| Energy (meV) | THz | S (fm² per meV and atom) | Standard error of S over ten batches of directions |
| --- | --- | --- | --- |
| 5.3 | 1.28 | 0.1782 | ±0.0032 |
| 15.2 | 3.68 | 0.0747 | ±0.0010 |
| 17.4 | 4.20 | 0.0696 | ±0.0008 |
| 20.2 | 4.88 | 0.0690 | ±0.0007 |
| 22.3 | 5.39 | 0.0788 | ±0.0007 |
| 23.7 | 5.74 | 0.0734 | ±0.0010 |
| 25.9 | 6.25 | 0.0872 | ±0.0006 |
| 28.7 | 6.94 | 0.0648 | ±0.0008 |
| 31.5 | 7.62 | 0.0739 | ±0.0017 |
| 35.8 | 8.65 | 0.0700 | ±0.0010 |

### Limits

As a test, six supercells were drawn from the harmonic phonons' own distribution of displacements, with zero-point motion. This is the rms force that the harmonic constants miss in them, as a share of the whole, at the first of 100, 300 and 600 K where it passes 40%. The test's supercell is smaller than the phonons', and has harmonic constants of its own. A large share need not shift an element's mean frequency much.

| T (K) | All atoms of S4 | F | Zn | Te | Ce |
| --- | --- | --- | --- | --- | --- |
| 600 | 37% | 35% | 40% | 35% | 39% |

The bars cover the sampling alone. Incoherent scattering, absorption, scattering by several phonons and the modes' widths are left out, as is which Q and E an instrument can reach. For Zn in S4 40% of the rms force isn't harmonic at 600 K, so that element's motion is rough from there. No separate long-range electric term is added to the phonons, so the splitting of longitudinal from transverse optical modes is missing at Γ and rough near it. The potential has no spins, and magnetic scattering is left out.

## Powder patterns and thermal motion of polymorph S4

DFT here is VASP in r²SCAN+rVV10.

The phonons here are calculated in the learned interatomic potential that was used for the structure search.

A powder pattern is how a laboratory would recognise the phase. The lines' places follow from the cell by Bragg's law, λ = 2d sin θ, and their strengths from the structure factor F = Σ f·exp(−2π² g·U·g)·exp(2πi g·r), summed over the atoms. Here g is the reciprocal vector of length 1/d, r an atom's place, U its tensor of mean square displacements, and f its scattering strength. For X-rays f starts at the atomic number and falls with sin θ/λ, and for neutrons it's a fixed length, which doesn't grow with the atomic number. Both come from standard tables for neutral, natural atoms. The wavelength is set to λ = 1.5406 Å (copper Kα₁) throughout.

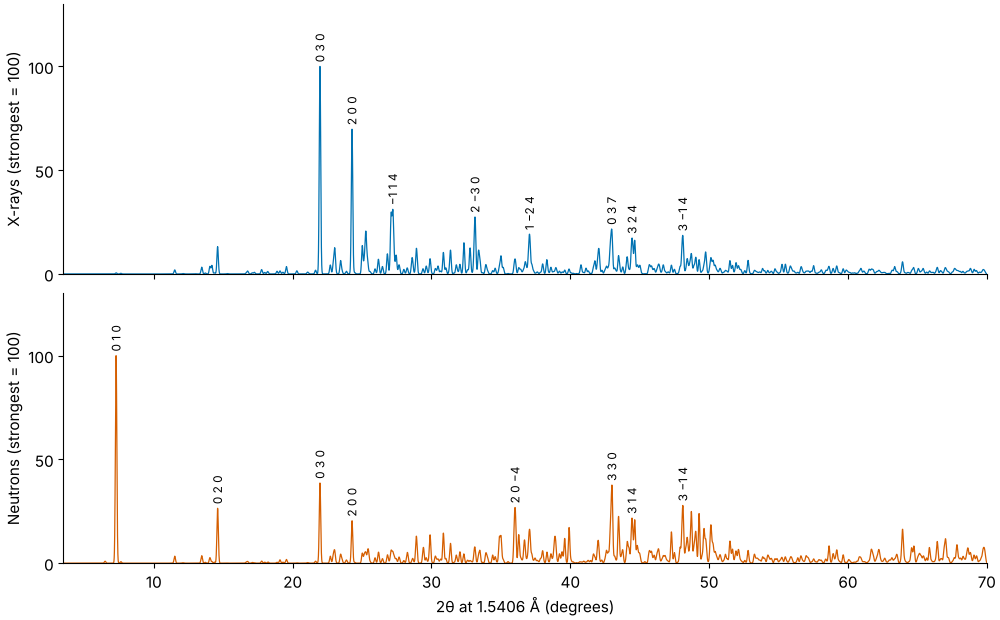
The calculated powder pattern of S4, for X-rays (top) and neutrons (bottom). Lines are given a full width of 0.12°, and some strong peaks are labelled, in the conventional cell of S4, by the reflection that adds the most at their top.

### Polymorph S4

DFT's static cell, in P1, has a = 7.299, b = 13.120 and c = 14.741 Å, with α = 67.0°, β = 89.6° and γ = 89.3°. The thermal strain comes from the learned potential's phonons in twelve strained cells. To first order it is the elastic compliance times Σ E·γ/V, where E is a mode's energy with its zero-point part, γ its Grüneisen tensor and V the volume. At 300 K that gives 0.38%, 0.47% and 0.34% along a, b and c. The cell then has a = 7.327, b = 13.181 and c = 14.791 Å, with α = 67.0°, β = 89.6° and γ = 89.3°, which is 1.2% larger in volume. The fractional coordinates are left as DFT's.

#### Thermal motion

An atom of mass m has U = Σ E·e·e*/(m·ω²), averaged over the mesh's wave vectors and summed over the branches, where E is a mode's energy with its zero-point part and e the atom's part of its eigenvector. These come from the learned potential's harmonic phonons, on a mesh of 10×6×6. A finite mesh misses a little of the longest waves' motion. At 300 K the distinct sites have the following, in Å², with B = 8π²U for the mean.

| Element and Wyckoff letter | x | y | z | Least U | Middle | Greatest | Mean U | B |
| --- | --- | --- | --- | --- | --- | --- | --- | --- |
| F a | 0.4068 | 0.0441 | 0.1819 | 0.0087 | 0.0105 | 0.0161 | 0.0117 | 0.93 |
| F a | 0.5924 | 0.8989 | 0.7277 | 0.0106 | 0.0133 | 0.0208 | 0.0149 | 1.18 |
| F a | 0.9043 | 0.9196 | 0.0857 | 0.0090 | 0.0111 | 0.0179 | 0.0127 | 1.00 |
| F a | 0.9004 | 0.9374 | 0.5929 | 0.0085 | 0.0097 | 0.0153 | 0.0112 | 0.88 |
| F a | 0.2757 | 0.9431 | 0.5902 | 0.0081 | 0.0087 | 0.0156 | 0.0108 | 0.85 |
| F a | 0.2752 | 0.9612 | 0.8292 | 0.0078 | 0.0095 | 0.0157 | 0.0110 | 0.87 |
| F a | 0.4062 | 0.0521 | 0.4121 | 0.0087 | 0.0102 | 0.0156 | 0.0115 | 0.91 |
| F a | 0.9058 | 0.9508 | 0.8335 | 0.0083 | 0.0105 | 0.0165 | 0.0118 | 0.93 |
| F a | 0.7781 | 0.0804 | 0.9196 | 0.0087 | 0.0101 | 0.0171 | 0.0120 | 0.94 |
| F a | 0.0666 | 0.1503 | 0.7689 | 0.0117 | 0.0129 | 0.0176 | 0.0140 | 1.11 |
| F a | 0.2811 | 0.8967 | 0.3541 | 0.0087 | 0.0107 | 0.0141 | 0.0112 | 0.88 |
| F a | 0.4022 | 0.0823 | 0.9200 | 0.0092 | 0.0105 | 0.0167 | 0.0121 | 0.96 |
| F a | 0.7778 | 0.0901 | 0.6552 | 0.0087 | 0.0098 | 0.0152 | 0.0112 | 0.89 |
| F a | 0.2810 | 0.9243 | 0.0861 | 0.0086 | 0.0102 | 0.0172 | 0.0120 | 0.95 |
| F a | 0.0669 | 0.1351 | 0.5043 | 0.0110 | 0.0130 | 0.0177 | 0.0139 | 1.10 |
| F a | 0.5890 | 0.8887 | 0.9705 | 0.0108 | 0.0144 | 0.0212 | 0.0155 | 1.22 |
| F a | 0.5791 | 0.8435 | 0.2354 | 0.0112 | 0.0122 | 0.0178 | 0.0137 | 1.08 |
| F a | 0.9033 | 0.8989 | 0.3529 | 0.0092 | 0.0108 | 0.0154 | 0.0118 | 0.93 |
| F a | 0.0825 | 0.1128 | 0.0389 | 0.0111 | 0.0156 | 0.0235 | 0.0167 | 1.32 |
| F a | 0.7707 | 0.0394 | 0.1836 | 0.0082 | 0.0099 | 0.0170 | 0.0117 | 0.93 |
| F a | 0.7729 | 0.0482 | 0.4127 | 0.0083 | 0.0095 | 0.0164 | 0.0114 | 0.90 |
| F a | 0.1048 | 0.0925 | 0.2844 | 0.0104 | 0.0127 | 0.0215 | 0.0149 | 1.17 |
| F a | 0.3943 | 0.0910 | 0.6539 | 0.0094 | 0.0107 | 0.0153 | 0.0118 | 0.93 |
| F a | 0.5743 | 0.8540 | 0.5077 | 0.0108 | 0.0123 | 0.0177 | 0.0136 | 1.07 |
| Zn a | 0.9647 | 0.3121 | 0.7232 | 0.0136 | 0.0145 | 0.0162 | 0.0148 | 1.17 |
| Zn a | 0.9624 | 0.2966 | 0.4435 | 0.0126 | 0.0143 | 0.0159 | 0.0142 | 1.12 |
| Zn a | 0.4694 | 0.3969 | 0.8172 | 0.0132 | 0.0148 | 0.0221 | 0.0167 | 1.32 |
| Zn a | 0.5007 | 0.3969 | 0.5305 | 0.0132 | 0.0161 | 0.0181 | 0.0158 | 1.25 |
| Zn a | 0.0073 | 0.5903 | 0.7449 | 0.0143 | 0.0168 | 0.0227 | 0.0179 | 1.42 |
| Zn a | 0.4718 | 0.6977 | 0.5687 | 0.0126 | 0.0156 | 0.0177 | 0.0153 | 1.21 |
| Zn a | 0.9894 | 0.5968 | 0.1776 | 0.0149 | 0.0191 | 0.0253 | 0.0198 | 1.56 |
| Zn a | 0.8673 | 0.4344 | 0.9784 | 0.0138 | 0.0186 | 0.0263 | 0.0196 | 1.54 |
| Zn a | 0.6106 | 0.3806 | 0.2314 | 0.0133 | 0.0155 | 0.0251 | 0.0180 | 1.42 |
| Zn a | 0.4122 | 0.5520 | 0.0323 | 0.0146 | 0.0195 | 0.0333 | 0.0225 | 1.78 |
| Zn a | 0.0107 | 0.5950 | 0.4601 | 0.0142 | 0.0163 | 0.0178 | 0.0161 | 1.27 |
| Zn a | 0.4821 | 0.6812 | 0.2870 | 0.0135 | 0.0155 | 0.0163 | 0.0151 | 1.19 |
| Te a | 0.1566 | 0.7320 | 0.8034 | 0.0107 | 0.0129 | 0.0201 | 0.0146 | 1.15 |
| Te a | 0.6373 | 0.6023 | 0.4619 | 0.0108 | 0.0122 | 0.0138 | 0.0123 | 0.97 |
| Te a | 0.6896 | 0.6287 | 0.9172 | 0.0130 | 0.0153 | 0.0190 | 0.0157 | 1.24 |
| Te a | 0.6346 | 0.6016 | 0.1679 | 0.0113 | 0.0127 | 0.0246 | 0.0162 | 1.28 |
| Te a | 0.1246 | 0.3939 | 0.2699 | 0.0101 | 0.0121 | 0.0202 | 0.0141 | 1.11 |
| Te a | 0.6163 | 0.2801 | 0.9889 | 0.0105 | 0.0133 | 0.0146 | 0.0128 | 1.01 |
| Te a | 0.6105 | 0.2950 | 0.7123 | 0.0102 | 0.0117 | 0.0136 | 0.0119 | 0.94 |
| Te a | 0.1292 | 0.3882 | 0.5485 | 0.0106 | 0.0107 | 0.0136 | 0.0117 | 0.92 |
| Te a | 0.1280 | 0.7019 | 0.2798 | 0.0113 | 0.0119 | 0.0139 | 0.0124 | 0.98 |
| Te a | 0.1633 | 0.7039 | 0.0048 | 0.0108 | 0.0174 | 0.0187 | 0.0156 | 1.23 |
| Te a | 0.1209 | 0.7056 | 0.5649 | 0.0108 | 0.0115 | 0.0140 | 0.0121 | 0.96 |
| Te a | 0.6353 | 0.5942 | 0.7410 | 0.0096 | 0.0136 | 0.0184 | 0.0139 | 1.10 |
| Te a | 0.1066 | 0.3863 | 0.8497 | 0.0099 | 0.0115 | 0.0175 | 0.0130 | 1.02 |
| Te a | 0.6113 | 0.2866 | 0.4258 | 0.0103 | 0.0126 | 0.0139 | 0.0123 | 0.97 |
| Te a | 0.3765 | 0.3356 | 0.1127 | 0.0099 | 0.0147 | 0.0232 | 0.0159 | 1.26 |
| Te a | 0.8990 | 0.3094 | 0.1662 | 0.0112 | 0.0133 | 0.0164 | 0.0136 | 1.08 |
| Ce a | 0.0857 | 0.0172 | 0.6849 | 0.0050 | 0.0054 | 0.0146 | 0.0083 | 0.66 |
| Ce a | 0.5901 | 0.0176 | 0.8096 | 0.0051 | 0.0057 | 0.0141 | 0.0083 | 0.66 |
| Ce a | 0.5909 | 0.9906 | 0.0662 | 0.0050 | 0.0057 | 0.0165 | 0.0090 | 0.71 |
| Ce a | 0.0886 | 0.9824 | 0.4459 | 0.0050 | 0.0057 | 0.0127 | 0.0078 | 0.62 |
| Ce a | 0.0905 | 0.9786 | 0.1984 | 0.0050 | 0.0059 | 0.0147 | 0.0085 | 0.68 |
| Ce a | 0.5881 | 0.9606 | 0.3298 | 0.0048 | 0.0053 | 0.0170 | 0.0091 | 0.71 |
| Ce a | 0.5878 | 0.0111 | 0.5633 | 0.0050 | 0.0057 | 0.0129 | 0.0079 | 0.62 |
| Ce a | 0.0905 | 0.0132 | 0.9403 | 0.0049 | 0.0056 | 0.0223 | 0.0109 | 0.86 |

| T (K) | Mean U of F | Mean U of Zn | Mean U of Te | Mean U of Ce |
| --- | --- | --- | --- | --- |
| 0 | 0.0040 | 0.0026 | 0.0017 | 0.0012 |
| 100 | 0.0057 | 0.0062 | 0.0048 | 0.0031 |
| 200 | 0.0090 | 0.0116 | 0.0092 | 0.0059 |
| 300 | 0.0126 | 0.0171 | 0.0136 | 0.0087 |
| 400 | 0.0164 | 0.0227 | 0.0181 | 0.0116 |
| 600 | 0.0242 | 0.0340 | 0.0271 | 0.0173 |
| 900 | 0.0361 | 0.0509 | 0.0406 | 0.0259 |

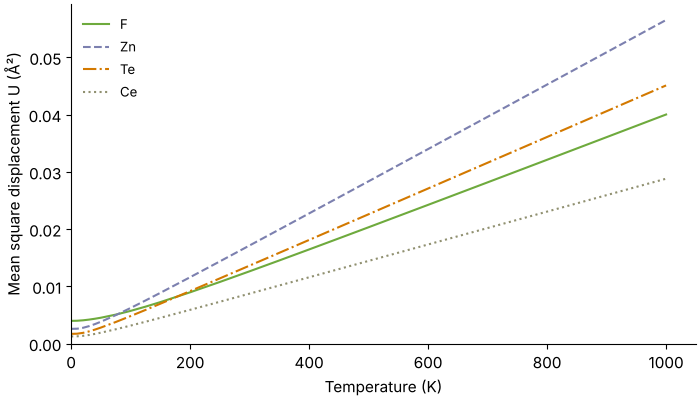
The harmonic mean square displacement along one direction in S4, averaged over directions and over each element's atoms. What remains at 0 K is zero-point motion.

#### The strongest X-ray line, worked through

For 0 3 0, d = 4.0430 Å, so 2θ = 21.97° and sin θ/λ = 0.1237 per Å. Each element's sum is over its atoms in the calculated cell of 60, and holds their phases and thermal factors.

| Element | f (electrons) | Sum, real part | Imaginary part |
| --- | --- | --- | --- |
| F | 7.97 | −1.133 | 0.201 |
| Zn | 27.09 | 4.477 | −0.381 |
| Te | 46.62 | 9.382 | −0.682 |
| Ce | 51.37 | 7.289 | −0.464 |

Adding f times each sum gives |F| = 926.3 electrons. The line's strength is |F|² times the number of equivalent reflections, 2, times the Lorentz and polarisation factor (1 + cos²2θ)/(sin²θ·cos θ) = 52.2. Neutrons have the same form without the factor 1 + cos²2θ.

#### Lines

From 2θ = 3.1° to 70°, 353 distinct reflections reach 1% of the strongest for X-rays or for neutrons. These are the 150 strongest. Reflections that overlap are listed apart.

| h k l | d (Å) | 2θ (°) | Equivalents | X-ray F (electrons) | X-ray strength (strongest = 100) | Neutron F (fm) | Neutron strength (strongest = 100) |
| --- | --- | --- | --- | --- | --- | --- | --- |
| 0 1 0 | 12.1289 | 7.28 | 2 | 21.9 | 0.5 | 59.1 | 100.0 |
| 0 1 −1 | 7.6840 | 11.51 | 2 | 66.6 | 1.9 | 17.1 | 3.4 |
| 0 2 1 | 6.5786 | 13.45 | 2 | 101.3 | 3.3 | 20.6 | 3.6 |
| 1 1 0 | 6.3028 | 14.04 | 2 | 110.7 | 3.6 | 18.5 | 2.6 |
| 1 −1 0 | 6.2402 | 14.18 | 2 | 118.7 | 4.0 | 9.5 | 0.7 |
| 0 2 0 | 6.0645 | 14.59 | 2 | 220.6 | 13.1 | 60.6 | 26.4 |
| 0 0 3 | 4.5369 | 19.55 | 2 | 154.7 | 3.6 | 20.9 | 1.8 |
| 0 3 0 | 4.0430 | 21.97 | 2 | 926.3 | 100.0 | 109.0 | 38.4 |
| 1 2 3 | 3.9119 | 22.71 | 2 | 199.2 | 4.3 | 33.3 | 3.4 |
| −1 2 3 | 3.8760 | 22.93 | 2 | 201.4 | 4.3 | 33.9 | 3.4 |
| 0 3 3 | 3.8607 | 23.02 | 2 | 254.4 | 6.8 | 40.3 | 4.8 |
| 1 0 −3 | 3.8543 | 23.06 | 2 | 202.3 | 4.3 | 19.0 | 1.1 |
| 0 1 −3 | 3.7904 | 23.45 | 2 | 248.1 | 6.3 | 37.8 | 4.1 |
| 2 0 0 | 3.6633 | 24.28 | 2 | 858.5 | 69.7 | 87.2 | 20.3 |
| 1 3 0 | 3.5568 | 25.02 | 2 | 391.0 | 13.6 | 43.6 | 4.8 |
| 2 0 −1 | 3.5359 | 25.17 | 2 | 240.0 | 5.1 | 32.7 | 2.7 |
| 1 −3 0 | 3.5230 | 25.26 | 2 | 396.1 | 13.7 | 42.0 | 4.4 |
| 2 1 0 | 3.5178 | 25.30 | 2 | 258.0 | 5.8 | 5.7 | 0.1 |
| 2 1 1 | 3.5051 | 25.39 | 2 | 257.6 | 5.7 | 38.0 | 3.5 |
| 2 −1 0 | 3.4960 | 25.46 | 2 | 97.6 | 0.8 | 45.2 | 5.0 |
| 0 0 4 | 3.4027 | 26.17 | 2 | 252.7 | 5.2 | 35.1 | 2.8 |
| 0 3 4 | 3.3213 | 26.82 | 2 | 348.8 | 9.3 | 38.8 | 3.3 |
| 1 1 4 | 3.2890 | 27.09 | 2 | 591.2 | 26.2 | 47.4 | 4.9 |
| −1 1 4 | 3.2753 | 27.21 | 2 | 556.7 | 23.1 | 43.0 | 4.0 |
| 1 2 4 | 3.2683 | 27.26 | 2 | 371.7 | 10.2 | 27.2 | 1.6 |
| −2 1 2 | 3.2605 | 27.33 | 2 | 219.1 | 3.5 | 32.8 | 2.3 |
| −1 2 4 | 3.2461 | 27.45 | 2 | 340.0 | 8.4 | 31.4 | 2.1 |
| 2 −2 0 | 3.1201 | 28.59 | 2 | 293.8 | 5.8 | 16.9 | 0.6 |
| 2 2 2 | 3.1131 | 28.65 | 2 | 238.6 | 3.8 | 32.2 | 2.0 |
| 1 0 4 | 3.0881 | 28.89 | 2 | 265.5 | 4.6 | 57.1 | 6.2 |
| 1 0 −4 | 3.0841 | 28.93 | 2 | 350.4 | 8.0 | 62.5 | 7.4 |
| 0 4 0 | 3.0322 | 29.43 | 2 | 85.3 | 0.5 | 55.5 | 5.7 |
| −1 3 4 | 3.0127 | 29.63 | 2 | 225.6 | 3.2 | 31.5 | 1.8 |
| 0 1 −4 | 2.9863 | 29.90 | 2 | 339.1 | 7.0 | 84.9 | 12.9 |
| −2 1 3 | 2.9312 | 30.47 | 2 | 252.4 | 3.7 | 32.9 | 1.9 |
| 0 4 4 | 2.8956 | 30.86 | 2 | 426.7 | 10.4 | 92.5 | 14.4 |
| 2 2 3 | 2.8793 | 31.03 | 2 | 226.0 | 2.9 | 36.2 | 2.2 |
| −2 2 3 | 2.8506 | 31.35 | 2 | 317.0 | 5.5 | 54.7 | 4.9 |
| 1 −2 3 | 2.8484 | 31.38 | 2 | 277.1 | 4.2 | 37.5 | 2.3 |
| 1 4 0 | 2.8130 | 31.79 | 2 | 283.1 | 4.3 | 48.9 | 3.8 |
| 1 −4 0 | 2.7907 | 32.05 | 2 | 284.8 | 4.3 | 54.7 | 4.7 |
| 1 1 −4 | 2.7667 | 32.33 | 2 | 370.3 | 7.0 | 29.0 | 1.3 |
| 1 −1 4 | 2.7642 | 32.36 | 2 | 335.9 | 5.8 | 24.5 | 0.9 |
| 2 3 0 | 2.7300 | 32.78 | 2 | 483.9 | 11.7 | 19.0 | 0.5 |
| 1 4 4 | 2.7042 | 33.10 | 2 | 513.4 | 12.9 | 56.6 | 4.7 |
| 2 −3 0 | 2.6996 | 33.16 | 2 | 573.3 | 16.0 | 39.4 | 2.3 |
| −1 4 4 | 2.6817 | 33.39 | 2 | 467.9 | 10.5 | 49.2 | 3.5 |
| 2 3 3 | 2.6737 | 33.49 | 2 | 362.3 | 6.3 | 62.5 | 5.7 |
| −2 3 3 | 2.6414 | 33.91 | 2 | 296.9 | 4.1 | 51.2 | 3.7 |
| 0 5 3 | 2.6046 | 34.40 | 2 | 184.3 | 1.5 | 52.6 | 3.8 |
| −2 2 4 | 2.5697 | 34.89 | 2 | 144.1 | 0.9 | 50.0 | 3.4 |
| 0 2 −4 | 2.5693 | 34.89 | 2 | 209.8 | 1.9 | 75.8 | 7.7 |
| 0 3 −3 | 2.5613 | 35.00 | 2 | 418.0 | 7.6 | 91.4 | 11.1 |
| 2 0 4 | 2.4952 | 35.96 | 2 | 298.2 | 3.6 | 102.4 | 13.3 |
| 2 0 −4 | 2.4910 | 36.03 | 2 | 293.2 | 3.5 | 98.9 | 12.4 |
| 0 5 4 | 2.4885 | 36.06 | 2 | 230.3 | 2.1 | 90.0 | 10.2 |
| 2 3 4 | 2.4740 | 36.28 | 2 | 262.8 | 2.8 | 103.5 | 13.4 |
| −2 3 4 | 2.4473 | 36.69 | 2 | 155.3 | 0.9 | 85.6 | 9.0 |
| 2 4 1 | 2.4425 | 36.77 | 2 | 314.6 | 3.8 | 36.2 | 1.6 |
| 1 2 −4 | 2.4272 | 37.01 | 2 | 496.9 | 9.5 | 83.5 | 8.4 |
| 1 −2 4 | 2.4219 | 37.09 | 2 | 542.4 | 11.2 | 88.8 | 9.5 |
| 1 5 4 | 2.3655 | 38.01 | 2 | 362.2 | 4.7 | 70.1 | 5.6 |
| −1 5 4 | 2.3471 | 38.32 | 2 | 357.0 | 4.5 | 67.7 | 5.2 |
| 2 1 −4 | 2.3161 | 38.85 | 2 | 55.8 | 0.1 | 71.9 | 5.7 |
| 2 −1 4 | 2.3132 | 38.90 | 2 | 72.6 | 0.2 | 63.9 | 4.5 |
| 1 5 0 | 2.3106 | 38.95 | 2 | 239.3 | 2.0 | 72.3 | 5.7 |
| 1 −5 0 | 2.2951 | 39.22 | 2 | 189.4 | 1.2 | 62.0 | 4.2 |
| 2 4 4 | 2.2852 | 39.40 | 2 | 85.0 | 0.2 | 63.9 | 4.4 |
| 3 2 0 | 2.2743 | 39.60 | 2 | 215.7 | 1.5 | 100.9 | 10.9 |
| −2 4 4 | 2.2583 | 39.89 | 2 | 167.3 | 0.9 | 52.6 | 2.9 |
| 3 −2 0 | 2.2566 | 39.92 | 2 | 215.7 | 1.5 | 117.5 | 14.5 |
| 0 3 −4 | 2.2117 | 40.77 | 2 | 366.9 | 4.2 | 15.4 | 0.2 |
| 3 2 3 | 2.1659 | 41.67 | 2 | 304.2 | 2.7 | 61.9 | 3.7 |
| 0 4 −3 | 2.1605 | 41.78 | 2 | 453.9 | 6.0 | 51.8 | 2.6 |
| 3 0 3 | 2.1520 | 41.95 | 2 | 286.1 | 2.4 | 54.0 | 2.8 |
| 3 0 −3 | 2.1489 | 42.01 | 2 | 365.5 | 3.9 | 65.9 | 4.2 |
| −3 2 3 | 2.1476 | 42.04 | 2 | 341.6 | 3.4 | 64.4 | 4.0 |
| 0 6 4 | 2.1452 | 42.09 | 2 | 493.7 | 7.0 | 24.4 | 0.6 |
| 1 3 −4 | 2.1203 | 42.61 | 2 | 342.2 | 3.3 | 75.9 | 5.4 |
| 1 −3 4 | 2.1143 | 42.73 | 2 | 303.3 | 2.6 | 68.0 | 4.3 |
| 1 6 3 | 2.1084 | 42.86 | 2 | 280.8 | 2.2 | 55.7 | 2.9 |
| 0 2 7 | 2.1067 | 42.89 | 2 | 535.4 | 7.9 | 107.2 | 10.6 |
| 0 3 7 | 2.1030 | 42.97 | 2 | 646.0 | 11.5 | 127.3 | 14.9 |
| 3 3 0 | 2.1009 | 43.02 | 2 | 569.1 | 8.9 | 157.8 | 22.9 |
| 3 −3 0 | 2.0801 | 43.47 | 2 | 561.5 | 8.4 | 156.0 | 22.0 |
| 1 6 4 | 2.0661 | 43.78 | 2 | 323.7 | 2.8 | 74.3 | 4.9 |
| −1 6 4 | 2.0516 | 44.11 | 2 | 362.5 | 3.4 | 79.8 | 5.6 |
| −2 5 4 | 2.0463 | 44.23 | 2 | 174.0 | 0.8 | 73.3 | 4.7 |
| 3 1 4 | 2.0383 | 44.41 | 2 | 597.0 | 9.1 | 120.4 | 12.6 |
| 3 2 4 | 2.0355 | 44.47 | 2 | 628.2 | 10.0 | 117.7 | 12.0 |
| −3 1 4 | 2.0285 | 44.64 | 2 | 760.6 | 14.6 | 148.7 | 19.1 |
| −3 2 4 | 2.0194 | 44.85 | 2 | 319.0 | 2.5 | 67.0 | 3.8 |
| 2 −5 0 | 2.0121 | 45.02 | 2 | 379.3 | 3.6 | 58.2 | 2.9 |
| 3 0 4 | 1.9857 | 45.65 | 2 | 341.8 | 2.8 | 64.2 | 3.4 |
| 3 0 −4 | 1.9825 | 45.73 | 2 | 312.5 | 2.3 | 62.0 | 3.2 |
| 3 3 4 | 1.9779 | 45.84 | 2 | 362.5 | 3.1 | 77.2 | 4.9 |
| 3 4 1 | 1.9622 | 46.23 | 2 | 239.4 | 1.3 | 65.9 | 3.5 |
| −3 3 4 | 1.9574 | 46.35 | 2 | 357.5 | 3.0 | 81.0 | 5.3 |
| 0 4 −4 | 1.9210 | 47.28 | 2 | 366.4 | 3.0 | 129.0 | 13.0 |
| 3 4 0 | 1.9126 | 47.50 | 2 | 289.7 | 1.8 | 74.5 | 4.3 |
| 2 3 −4 | 1.8976 | 47.90 | 2 | 389.1 | 3.3 | 95.8 | 7.0 |
| 2 6 3 | 1.8924 | 48.04 | 2 | 407.9 | 3.6 | 84.5 | 5.4 |
| 3 1 −4 | 1.8917 | 48.06 | 2 | 332.5 | 2.4 | 81.4 | 5.0 |
| 3 −4 0 | 1.8916 | 48.06 | 2 | 474.3 | 4.8 | 65.0 | 3.2 |
| 3 −1 4 | 1.8893 | 48.12 | 2 | 622.5 | 8.2 | 127.9 | 12.4 |
| 2 −3 4 | 1.8891 | 48.13 | 2 | 466.1 | 4.6 | 108.3 | 8.9 |
| 0 7 3 | 1.8828 | 48.30 | 2 | 242.6 | 1.2 | 87.8 | 5.8 |
| 3 4 4 | 1.8782 | 48.43 | 2 | 488.3 | 5.0 | 108.8 | 8.9 |
| −2 6 3 | 1.8708 | 48.63 | 2 | 353.9 | 2.6 | 72.7 | 3.9 |
| 0 7 4 | 1.8676 | 48.72 | 2 | 576.5 | 6.9 | 163.9 | 20.0 |
| 2 4 −3 | 1.8669 | 48.74 | 2 | 295.3 | 1.8 | 67.8 | 3.4 |
| 2 6 4 | 1.8618 | 48.88 | 2 | 278.9 | 1.6 | 68.7 | 3.5 |
| 0 5 −3 | 1.8581 | 48.98 | 2 | 352.5 | 2.5 | 100.0 | 7.4 |
| −3 4 4 | 1.8557 | 49.05 | 2 | 524.3 | 5.6 | 111.1 | 9.1 |
| 0 3 8 | 1.8479 | 49.27 | 2 | 556.2 | 6.2 | 176.3 | 22.7 |
| 0 2 8 | 1.8355 | 49.63 | 2 | 441.5 | 3.9 | 146.9 | 15.5 |
| 4 0 0 | 1.8316 | 49.74 | 2 | 605.4 | 7.2 | 92.9 | 6.2 |
| 0 7 5 | 1.8194 | 50.10 | 2 | 349.8 | 2.4 | 91.0 | 5.9 |
| 0 4 8 | 1.8181 | 50.13 | 2 | 324.2 | 2.0 | 112.1 | 8.9 |
| 0 1 −7 | 1.8122 | 50.31 | 2 | 420.9 | 3.4 | 74.7 | 3.9 |
| 4 −1 0 | 1.8081 | 50.43 | 2 | 435.7 | 3.6 | 81.4 | 4.6 |
| 0 1 8 | 1.7836 | 51.17 | 2 | 232.4 | 1.0 | 71.8 | 3.5 |
| 3 2 −4 | 1.7732 | 51.50 | 2 | 529.4 | 5.1 | 111.9 | 8.5 |
| 3 −2 4 | 1.7670 | 51.69 | 2 | 438.4 | 3.5 | 92.3 | 5.7 |
| 4 2 0 | 1.7589 | 51.95 | 2 | 403.5 | 2.9 | 63.2 | 2.7 |
| 3 5 4 | 1.7543 | 52.09 | 2 | 419.0 | 3.1 | 89.0 | 5.3 |
| 0 7 0 | 1.7327 | 52.79 | 2 | 461.7 | 3.7 | 49.2 | 1.6 |
| −3 5 4 | 1.7320 | 52.81 | 2 | 349.6 | 2.1 | 77.0 | 3.9 |
| 2 3 8 | 1.6545 | 55.50 | 2 | 471.0 | 3.4 | 50.2 | 1.5 |
| 2 7 0 | 1.5732 | 58.63 | 2 | 407.8 | 2.3 | 105.0 | 6.1 |
| 3 6 0 | 1.5659 | 58.93 | 2 | 424.2 | 2.4 | 88.0 | 4.2 |
| 2 −7 0 | 1.5596 | 59.20 | 2 | 392.4 | 2.0 | 97.3 | 5.1 |
| 3 −6 0 | 1.5487 | 59.65 | 2 | 430.2 | 2.4 | 84.0 | 3.8 |
| 2 7 −1 | 1.5029 | 61.66 | 2 | 263.8 | 0.8 | 87.2 | 3.9 |
| 2 −7 1 | 1.4913 | 62.20 | 2 | 287.5 | 1.0 | 91.0 | 4.2 |
| 3 −1 7 | 1.4553 | 63.92 | 2 | 384.8 | 1.7 | 104.7 | 5.3 |
| 3 6 7 | 1.4548 | 63.94 | 2 | 432.0 | 2.1 | 102.4 | 5.1 |
| 2 8 1 | 1.4542 | 63.97 | 2 | 228.2 | 0.6 | 78.7 | 3.0 |
| −2 8 1 | 1.4416 | 64.60 | 2 | 234.4 | 0.6 | 81.2 | 3.1 |
| −3 6 7 | 1.4388 | 64.74 | 2 | 399.6 | 1.7 | 99.8 | 4.7 |
| −3 1 8 | 1.4380 | 64.78 | 2 | 99.2 | 0.1 | 82.3 | 3.2 |
| −3 5 8 | 1.4170 | 65.86 | 2 | 166.0 | 0.3 | 105.2 | 5.1 |
| 2 8 0 | 1.4065 | 66.42 | 2 | 327.1 | 1.1 | 94.2 | 4.1 |
| 3 −7 0 | 1.4057 | 66.46 | 2 | 385.5 | 1.5 | 82.8 | 3.1 |
| 3 0 8 | 1.3971 | 66.92 | 2 | 187.7 | 0.4 | 109.6 | 5.5 |
| 2 −8 0 | 1.3953 | 67.02 | 2 | 265.5 | 0.7 | 81.0 | 3.0 |
| 3 0 −8 | 1.3949 | 67.04 | 2 | 207.7 | 0.4 | 116.4 | 6.1 |
| 3 6 8 | 1.3803 | 67.85 | 2 | 245.9 | 0.6 | 118.6 | 6.3 |
| −3 6 8 | 1.3663 | 68.63 | 2 | 138.1 | 0.2 | 92.3 | 3.7 |
| 5 0 −4 | 1.3450 | 69.88 | 2 | 153.7 | 0.2 | 81.8 | 2.9 |

### Limits

As a test, six supercells were drawn from the harmonic phonons' own distribution of displacements, with zero-point motion. This is the rms force that the harmonic constants miss in them, as a share of the whole, at the first of 100, 300 and 600 K where it passes 40%. The test's supercell is smaller than the phonons', and has harmonic constants of its own. A large share need not shift an element's mean frequency much.

| T (K) | All atoms of S4 | F | Zn | Te | Ce |
| --- | --- | --- | --- | --- | --- |
| 600 | 37% | 35% | 40% | 35% | 39% |

Texture, absorption, anomalous scattering and diffuse scattering are left out. The neutron pattern is the nuclei's alone, with no magnetic lines. For Zn in S4 40% of the rms force isn't harmonic at 600 K, so that element's motion is rough from there. No separate long-range electric term is added to the phonons, so the splitting of longitudinal from transverse optical modes is missing at Γ and rough near it.

DFT did not finish relaxing S4, so its peaks' angles, and their shifts in the learned potential's cell, are for a cell that isn't at DFT's minimum.

## Local structure and the atoms' vibrations of polymorph S4

The phonons here are calculated in the learned interatomic potential that was used for the structure search.

Total scattering and X-ray absorption fine structure see distances between atoms, blurred by vibration. Neighbours tend to move together, so the blur is less than their separate motions would give. For two atoms joined by the unit vector d, the mean square relative displacement is σ² = d·U₁·d + d·U₂·d − 2⟨(d·u₁)(d·u₂)⟩, where U is an atom's own mean square displacement and the last term is summed over all the phonons with their phases.

### Polymorph S4

The phonons are the learned potential's, from a supercell of 1980 atoms and a mesh of 10×6×6 wave vectors. Distances are those of its static structure, with no thermal expansion.

#### Near contacts

Each row is a set of contacts that symmetry makes equal, in the first shell of its two elements. Two elements are listed if their shortest distance is within 1.25 times the larger of their nearest-neighbour distances. A shell ends at the widest gap in their distances that begins within 1.35 times the shortest. σ² is in Å². The last column is the share of the two atoms' separate motion at 300 K that their moving together removes.

| Pair | Length (Å) | In the primitive cell | σ² at 20 K | σ² at 100 K | σ² at 200 K | σ² at 300 K | σ² at 450 K | σ² at 600 K | Correlation |
| --- | --- | --- | --- | --- | --- | --- | --- | --- | --- |
| Zn–F | 2.031 | 1 | 0.0037 | 0.0041 | 0.0053 | 0.0069 | 0.0096 | 0.0125 | 71% |
| Zn–F | 2.081 | 1 | 0.0044 | 0.0050 | 0.0070 | 0.0094 | 0.0134 | 0.0176 | 64% |
| Zn–F | 2.084 | 1 | 0.0045 | 0.0052 | 0.0073 | 0.0099 | 0.0141 | 0.0184 | 61% |
| Zn–F | 2.093 | 1 | 0.0045 | 0.0052 | 0.0074 | 0.0100 | 0.0143 | 0.0187 | 61% |
| Te–F | 3.080 | 1 | 0.0046 | 0.0064 | 0.0100 | 0.0141 | 0.0205 | 0.0270 | 44% |
| Ce–F | 2.259 | 1 | 0.0028 | 0.0029 | 0.0033 | 0.0042 | 0.0056 | 0.0072 | 78% |
| Ce–F | 2.292 | 1 | 0.0031 | 0.0032 | 0.0039 | 0.0049 | 0.0067 | 0.0087 | 78% |
| Ce–F | 2.293 | 1 | 0.0031 | 0.0032 | 0.0038 | 0.0049 | 0.0067 | 0.0086 | 76% |
| Ce–F | 2.300 | 1 | 0.0031 | 0.0032 | 0.0039 | 0.0049 | 0.0068 | 0.0087 | 77% |
| Ce–F | 2.307 | 1 | 0.0032 | 0.0033 | 0.0040 | 0.0051 | 0.0070 | 0.0091 | 80% |
| Ce–F | 2.312 | 1 | 0.0032 | 0.0033 | 0.0041 | 0.0052 | 0.0072 | 0.0093 | 75% |
| Ce–F | 2.316 | 1 | 0.0032 | 0.0034 | 0.0042 | 0.0053 | 0.0074 | 0.0095 | 74% |
| Ce–F | 2.318 | 1 | 0.0033 | 0.0034 | 0.0042 | 0.0054 | 0.0074 | 0.0096 | 74% |
| Ce–F | 2.363 | 1 | 0.0033 | 0.0035 | 0.0044 | 0.0057 | 0.0078 | 0.0102 | 63% |
| Ce–F | 2.385 | 1 | 0.0034 | 0.0036 | 0.0046 | 0.0061 | 0.0085 | 0.0110 | 61% |
| Ce–F | 2.388 | 1 | 0.0034 | 0.0037 | 0.0047 | 0.0062 | 0.0086 | 0.0112 | 63% |
| Ce–F | 2.391 | 1 | 0.0035 | 0.0037 | 0.0048 | 0.0063 | 0.0088 | 0.0114 | 61% |
| Ce–F | 2.393 | 1 | 0.0034 | 0.0036 | 0.0047 | 0.0061 | 0.0085 | 0.0110 | 59% |
| Ce–F | 2.396 | 1 | 0.0033 | 0.0035 | 0.0045 | 0.0059 | 0.0082 | 0.0106 | 60% |
| Ce–F | 2.398 | 1 | 0.0035 | 0.0038 | 0.0049 | 0.0064 | 0.0090 | 0.0117 | 61% |
| Ce–F | 2.399 | 1 | 0.0034 | 0.0036 | 0.0046 | 0.0060 | 0.0083 | 0.0108 | 65% |
| Ce–F | 2.399 | 1 | 0.0035 | 0.0037 | 0.0048 | 0.0063 | 0.0088 | 0.0114 | 61% |
| Ce–F | 2.402 | 1 | 0.0035 | 0.0037 | 0.0048 | 0.0064 | 0.0089 | 0.0116 | 63% |
| Ce–F | 2.403 | 1 | 0.0036 | 0.0039 | 0.0051 | 0.0068 | 0.0096 | 0.0125 | 62% |
| Ce–F | 2.405 | 1 | 0.0034 | 0.0036 | 0.0047 | 0.0061 | 0.0085 | 0.0111 | 58% |
| Ce–F | 2.406 | 1 | 0.0037 | 0.0040 | 0.0053 | 0.0071 | 0.0100 | 0.0130 | 61% |
| Ce–F | 2.408 | 1 | 0.0036 | 0.0039 | 0.0051 | 0.0068 | 0.0095 | 0.0124 | 59% |
| Ce–F | 2.412 | 1 | 0.0037 | 0.0040 | 0.0053 | 0.0071 | 0.0099 | 0.0129 | 58% |
| Ce–F | 2.413 | 1 | 0.0036 | 0.0039 | 0.0051 | 0.0068 | 0.0096 | 0.0124 | 60% |
| Ce–F | 2.414 | 1 | 0.0036 | 0.0039 | 0.0050 | 0.0067 | 0.0094 | 0.0122 | 57% |
| Ce–F | 2.416 | 1 | 0.0036 | 0.0039 | 0.0051 | 0.0068 | 0.0096 | 0.0125 | 61% |
| Ce–F | 2.418 | 1 | 0.0035 | 0.0038 | 0.0049 | 0.0065 | 0.0091 | 0.0118 | 57% |
| Ce–F | 2.424 | 1 | 0.0036 | 0.0040 | 0.0052 | 0.0069 | 0.0098 | 0.0127 | 58% |
| Ce–F | 2.424 | 1 | 0.0036 | 0.0039 | 0.0051 | 0.0068 | 0.0095 | 0.0124 | 58% |
| Ce–F | 2.430 | 1 | 0.0038 | 0.0042 | 0.0056 | 0.0075 | 0.0106 | 0.0139 | 61% |
| Ce–F | 2.430 | 1 | 0.0036 | 0.0039 | 0.0052 | 0.0069 | 0.0097 | 0.0126 | 57% |
| Ce–F | 2.430 | 1 | 0.0036 | 0.0039 | 0.0052 | 0.0068 | 0.0096 | 0.0125 | 55% |
| Ce–F | 2.432 | 1 | 0.0037 | 0.0040 | 0.0052 | 0.0070 | 0.0098 | 0.0128 | 55% |
| Ce–F | 2.434 | 1 | 0.0038 | 0.0042 | 0.0057 | 0.0076 | 0.0107 | 0.0140 | 55% |
| Ce–F | 2.434 | 1 | 0.0038 | 0.0042 | 0.0056 | 0.0075 | 0.0105 | 0.0137 | 55% |
| Ce–F | 2.435 | 1 | 0.0038 | 0.0041 | 0.0055 | 0.0074 | 0.0104 | 0.0136 | 60% |
| Ce–F | 2.438 | 1 | 0.0039 | 0.0043 | 0.0059 | 0.0079 | 0.0112 | 0.0147 | 55% |
| Ce–F | 2.439 | 1 | 0.0037 | 0.0041 | 0.0054 | 0.0072 | 0.0102 | 0.0133 | 61% |
| Ce–F | 2.441 | 1 | 0.0039 | 0.0043 | 0.0058 | 0.0078 | 0.0111 | 0.0145 | 61% |
| Ce–F | 2.442 | 1 | 0.0040 | 0.0044 | 0.0060 | 0.0081 | 0.0115 | 0.0150 | 51% |
| Ce–F | 2.446 | 1 | 0.0037 | 0.0041 | 0.0056 | 0.0074 | 0.0105 | 0.0137 | 56% |
| Ce–F | 2.449 | 1 | 0.0038 | 0.0041 | 0.0055 | 0.0073 | 0.0104 | 0.0135 | 56% |
| Ce–F | 2.450 | 1 | 0.0038 | 0.0042 | 0.0057 | 0.0076 | 0.0108 | 0.0141 | 54% |
| Ce–F | 2.454 | 1 | 0.0038 | 0.0042 | 0.0056 | 0.0076 | 0.0107 | 0.0140 | 56% |
| Ce–F | 2.454 | 1 | 0.0038 | 0.0042 | 0.0057 | 0.0077 | 0.0109 | 0.0142 | 54% |
| Ce–F | 2.456 | 1 | 0.0039 | 0.0043 | 0.0059 | 0.0079 | 0.0112 | 0.0146 | 62% |
| Ce–F | 2.458 | 1 | 0.0040 | 0.0046 | 0.0064 | 0.0087 | 0.0124 | 0.0162 | 63% |
| Ce–F | 2.459 | 1 | 0.0040 | 0.0044 | 0.0060 | 0.0081 | 0.0115 | 0.0150 | 48% |
| Ce–F | 2.461 | 1 | 0.0039 | 0.0042 | 0.0058 | 0.0077 | 0.0109 | 0.0143 | 50% |
| Ce–F | 2.465 | 1 | 0.0039 | 0.0043 | 0.0059 | 0.0080 | 0.0113 | 0.0148 | 49% |
| Ce–F | 2.477 | 1 | 0.0042 | 0.0048 | 0.0067 | 0.0091 | 0.0130 | 0.0170 | 48% |
| Ce–F | 2.479 | 1 | 0.0041 | 0.0047 | 0.0065 | 0.0089 | 0.0127 | 0.0166 | 58% |
| Ce–F | 2.483 | 1 | 0.0042 | 0.0049 | 0.0069 | 0.0094 | 0.0134 | 0.0176 | 53% |
| Ce–F | 2.489 | 1 | 0.0042 | 0.0047 | 0.0067 | 0.0091 | 0.0129 | 0.0169 | 49% |
| Ce–F | 2.489 | 1 | 0.0041 | 0.0046 | 0.0065 | 0.0088 | 0.0126 | 0.0164 | 56% |
| Ce–F | 2.493 | 1 | 0.0042 | 0.0047 | 0.0066 | 0.0089 | 0.0128 | 0.0167 | 47% |
| Ce–F | 2.494 | 1 | 0.0043 | 0.0048 | 0.0068 | 0.0093 | 0.0133 | 0.0174 | 44% |
| Ce–F | 2.501 | 1 | 0.0043 | 0.0048 | 0.0068 | 0.0093 | 0.0133 | 0.0174 | 46% |
| Ce–F | 2.505 | 1 | 0.0043 | 0.0050 | 0.0071 | 0.0097 | 0.0139 | 0.0183 | 45% |
| Ce–F | 2.506 | 1 | 0.0044 | 0.0051 | 0.0073 | 0.0099 | 0.0143 | 0.0187 | 45% |
| Ce–F | 2.507 | 1 | 0.0045 | 0.0053 | 0.0076 | 0.0105 | 0.0150 | 0.0197 | 51% |
| Ce–F | 2.516 | 1 | 0.0046 | 0.0054 | 0.0078 | 0.0108 | 0.0156 | 0.0205 | 48% |
| Ce–F | 2.519 | 1 | 0.0045 | 0.0051 | 0.0074 | 0.0101 | 0.0145 | 0.0191 | 42% |
| Ce–F | 2.540 | 1 | 0.0047 | 0.0056 | 0.0083 | 0.0114 | 0.0165 | 0.0217 | 39% |
| Zn–Te | 2.565 | 1 | 0.0019 | 0.0022 | 0.0032 | 0.0045 | 0.0065 | 0.0085 | 85% |
| Zn–Te | 2.588 | 1 | 0.0020 | 0.0024 | 0.0036 | 0.0050 | 0.0073 | 0.0096 | 83% |
| Zn–Te | 2.594 | 1 | 0.0020 | 0.0024 | 0.0036 | 0.0050 | 0.0072 | 0.0095 | 83% |
| Zn–Te | 2.595 | 1 | 0.0021 | 0.0024 | 0.0036 | 0.0051 | 0.0074 | 0.0097 | 86% |
| Zn–Te | 2.595 | 1 | 0.0021 | 0.0024 | 0.0036 | 0.0050 | 0.0073 | 0.0096 | 82% |
| Zn–Te | 2.604 | 1 | 0.0021 | 0.0025 | 0.0038 | 0.0053 | 0.0078 | 0.0102 | 79% |
| Zn–Te | 2.605 | 1 | 0.0021 | 0.0025 | 0.0037 | 0.0052 | 0.0076 | 0.0100 | 79% |
| Zn–Te | 2.605 | 1 | 0.0021 | 0.0024 | 0.0036 | 0.0051 | 0.0074 | 0.0097 | 84% |
| Zn–Te | 2.605 | 1 | 0.0021 | 0.0025 | 0.0038 | 0.0054 | 0.0078 | 0.0103 | 79% |
| Zn–Te | 2.606 | 1 | 0.0021 | 0.0026 | 0.0040 | 0.0056 | 0.0081 | 0.0107 | 84% |
| Zn–Te | 2.608 | 1 | 0.0021 | 0.0025 | 0.0038 | 0.0053 | 0.0077 | 0.0101 | 81% |
| Zn–Te | 2.608 | 1 | 0.0022 | 0.0027 | 0.0041 | 0.0058 | 0.0084 | 0.0111 | 81% |
| Zn–Te | 2.611 | 1 | 0.0021 | 0.0025 | 0.0038 | 0.0054 | 0.0078 | 0.0103 | 79% |
| Zn–Te | 2.611 | 1 | 0.0021 | 0.0025 | 0.0039 | 0.0054 | 0.0079 | 0.0104 | 80% |
| Zn–Te | 2.616 | 1 | 0.0022 | 0.0026 | 0.0040 | 0.0056 | 0.0082 | 0.0108 | 80% |
| Zn–Te | 2.619 | 1 | 0.0021 | 0.0025 | 0.0039 | 0.0054 | 0.0079 | 0.0104 | 78% |
| Zn–Te | 2.621 | 1 | 0.0021 | 0.0026 | 0.0040 | 0.0056 | 0.0081 | 0.0106 | 80% |
| Zn–Te | 2.622 | 1 | 0.0022 | 0.0026 | 0.0040 | 0.0056 | 0.0082 | 0.0108 | 77% |
| Zn–Te | 2.622 | 1 | 0.0022 | 0.0027 | 0.0042 | 0.0060 | 0.0087 | 0.0115 | 78% |
| Zn–Te | 2.627 | 1 | 0.0022 | 0.0027 | 0.0041 | 0.0058 | 0.0084 | 0.0111 | 79% |
| Zn–Te | 2.629 | 1 | 0.0023 | 0.0027 | 0.0042 | 0.0059 | 0.0087 | 0.0114 | 77% |
| Zn–Te | 2.636 | 1 | 0.0023 | 0.0028 | 0.0043 | 0.0061 | 0.0089 | 0.0118 | 78% |
| Zn–Te | 2.639 | 1 | 0.0022 | 0.0027 | 0.0042 | 0.0060 | 0.0087 | 0.0115 | 77% |
| Zn–Te | 2.641 | 1 | 0.0023 | 0.0029 | 0.0046 | 0.0065 | 0.0095 | 0.0126 | 78% |
| Zn–Te | 2.642 | 1 | 0.0023 | 0.0028 | 0.0044 | 0.0063 | 0.0092 | 0.0121 | 80% |
| Zn–Te | 2.647 | 1 | 0.0023 | 0.0028 | 0.0044 | 0.0062 | 0.0091 | 0.0120 | 76% |
| Zn–Te | 2.647 | 1 | 0.0023 | 0.0030 | 0.0047 | 0.0067 | 0.0098 | 0.0130 | 86% |
| Zn–Te | 2.653 | 1 | 0.0023 | 0.0029 | 0.0046 | 0.0065 | 0.0096 | 0.0126 | 75% |
| Zn–Te | 2.656 | 1 | 0.0025 | 0.0032 | 0.0050 | 0.0072 | 0.0105 | 0.0139 | 83% |
| Zn–Te | 2.666 | 1 | 0.0024 | 0.0030 | 0.0048 | 0.0068 | 0.0100 | 0.0132 | 84% |
| Zn–Te | 2.666 | 1 | 0.0025 | 0.0031 | 0.0050 | 0.0072 | 0.0105 | 0.0139 | 84% |
| Zn–Te | 2.667 | 1 | 0.0024 | 0.0031 | 0.0049 | 0.0070 | 0.0103 | 0.0136 | 72% |
| Zn–Te | 2.668 | 1 | 0.0024 | 0.0031 | 0.0049 | 0.0070 | 0.0102 | 0.0135 | 73% |
| Zn–Te | 2.671 | 1 | 0.0025 | 0.0032 | 0.0051 | 0.0073 | 0.0106 | 0.0141 | 77% |
| Zn–Te | 2.681 | 1 | 0.0025 | 0.0033 | 0.0054 | 0.0077 | 0.0113 | 0.0149 | 70% |
| Zn–Te | 2.688 | 1 | 0.0026 | 0.0034 | 0.0055 | 0.0079 | 0.0116 | 0.0154 | 79% |
| Zn–Te | 2.699 | 1 | 0.0027 | 0.0036 | 0.0059 | 0.0085 | 0.0125 | 0.0166 | 76% |
| Zn–Te | 2.710 | 1 | 0.0026 | 0.0035 | 0.0057 | 0.0082 | 0.0121 | 0.0160 | 73% |
| Zn–Te | 2.712 | 1 | 0.0027 | 0.0036 | 0.0059 | 0.0085 | 0.0125 | 0.0166 | 69% |
| Zn–Te | 2.712 | 1 | 0.0027 | 0.0036 | 0.0059 | 0.0085 | 0.0125 | 0.0166 | 70% |
| Zn–Te | 2.730 | 1 | 0.0028 | 0.0040 | 0.0068 | 0.0098 | 0.0144 | 0.0191 | 72% |
| Zn–Te | 2.733 | 1 | 0.0029 | 0.0044 | 0.0075 | 0.0109 | 0.0160 | 0.0213 | 70% |
| Zn–Te | 2.790 | 1 | 0.0035 | 0.0058 | 0.0103 | 0.0151 | 0.0224 | 0.0298 | 63% |
| Zn–Te | 2.815 | 1 | 0.0035 | 0.0058 | 0.0104 | 0.0152 | 0.0225 | 0.0299 | 51% |
| Te–Te | 2.747 | 1 | 0.0014 | 0.0017 | 0.0025 | 0.0035 | 0.0050 | 0.0066 | 87% |
| Te–Te | 2.773 | 1 | 0.0015 | 0.0018 | 0.0027 | 0.0038 | 0.0055 | 0.0073 | 85% |
| Te–Te | 2.773 | 1 | 0.0015 | 0.0018 | 0.0028 | 0.0040 | 0.0058 | 0.0076 | 83% |
| Te–Te | 2.787 | 1 | 0.0015 | 0.0019 | 0.0029 | 0.0041 | 0.0060 | 0.0079 | 81% |

Where a shell is narrow, a measurement sees its thermal σ² and the static variance of its lengths added together. By kind, and split at any gap of over 0.2 Å, these are:

| Pair | Contacts in the primitive cell | Mean length (Å) | Static variance (Å²) | Thermal σ² at 20 K (Å²) | At 300 K | Range of lengths (Å) | Range of σ² at 300 K |
| --- | --- | --- | --- | --- | --- | --- | --- |
| Zn–F | 4 | 2.072 | 0.0006 | 0.0043 | 0.0091 | 2.031 to 2.093 | 0.0069 to 0.0100 |
| Te–F | 1 | 3.080 | 0.0000 | 0.0046 | 0.0141 | 3.080 to 3.080 | 0.0141 to 0.0141 |
| Ce–F | 64 | 2.425 | 0.0037 | 0.0037 | 0.0073 | 2.259 to 2.540 | 0.0042 to 0.0114 |
| Zn–Te | 44 | 2.648 | 0.0027 | 0.0024 | 0.0068 | 2.565 to 2.815 | 0.0045 to 0.0152 |
| Te–Te | 4 | 2.770 | 0.0002 | 0.0015 | 0.0038 | 2.747 to 2.787 | 0.0035 to 0.0041 |

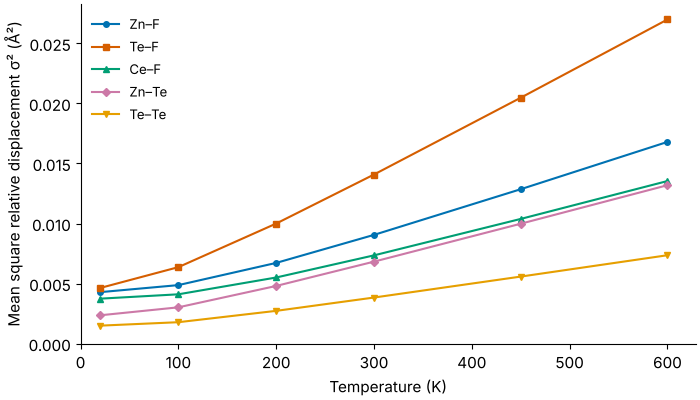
The mean σ² of each kind of near contact in S4. A stiff bond has a small value that rises slowly.

#### Pair distribution

Every pair within 13.5 Å adds a Gaussian of variance σ² at its distance. With ρᵢⱼ(r) the pairs of two elements per Å and per atom, each counted from both of its atoms, ρ the atoms per Å³ and w an element's weight, G(r) = Σ wᵢ·wⱼ·ρᵢⱼ(r)/(⟨w⟩²·r) − 4πr·ρ. Here ρ = 1/21.563. For X-rays w is taken as the atomic number, and for neutrons it is the natural element's scattering length in pymatgen's table. At 300 K, in 1/Å²:

| r (Å) | X-rays | neutrons |
| --- | --- | --- |
| 1.20 | −0.70 | −0.70 |
| 1.30 | −0.76 | −0.76 |
| 1.40 | −0.82 | −0.82 |
| 1.50 | −0.87 | −0.87 |
| 1.60 | −0.93 | −0.93 |
| 1.70 | −0.99 | −0.99 |
| 1.80 | −1.05 | −1.04 |
| 1.90 | −1.09 | −1.05 |
| 2.00 | −1.11 | −0.95 |
| 2.10 | −1.15 | −0.96 |
| 2.20 | −1.05 | −0.85 |
| 2.30 | −0.38 | 0.24 |
| 2.40 | 0.45 | 1.63 |
| 2.50 | 1.08 | 2.04 |
| 2.60 | 2.78 | 3.16 |
| 2.70 | 1.95 | 2.46 |
| 2.80 | 0.07 | 0.54 |
| 2.90 | −1.32 | −0.55 |
| 3.00 | −1.61 | −0.77 |
| 3.10 | −1.63 | −0.95 |
| 3.20 | −1.41 | −1.08 |
| 3.30 | −0.95 | −0.95 |
| 3.40 | −0.79 | −0.70 |
| 3.50 | −0.87 | −0.45 |
| 3.60 | −0.55 | −0.21 |
| 3.70 | 0.31 | 0.01 |
| 3.80 | −0.10 | −0.15 |
| 3.90 | −0.36 | −0.37 |
| 4.00 | 1.22 | −0.14 |
| 4.10 | 2.64 | 0.22 |
| 4.20 | 1.65 | 0.39 |
| 4.30 | 1.48 | 1.14 |
| 4.40 | 1.52 | 1.79 |
| 4.50 | 1.05 | 1.64 |
| 4.60 | 0.36 | 0.96 |
| 4.70 | −0.19 | 0.18 |
| 4.80 | −0.46 | −0.46 |
| 4.90 | −0.34 | −0.70 |
| 5.00 | 0.03 | −0.52 |
| 5.10 | 0.16 | −0.41 |
| 5.20 | −0.15 | −0.50 |
| 5.30 | −0.54 | −0.59 |
| 5.40 | −0.82 | −0.72 |
| 5.50 | −1.01 | −0.82 |
| 5.60 | −1.02 | −0.67 |
| 5.70 | −0.78 | −0.18 |
| 5.80 | −0.37 | 0.45 |
| 5.90 | 0.02 | 0.76 |
| 6.00 | 0.34 | 0.73 |
| 6.10 | 0.69 | 0.83 |
| 6.20 | 0.95 | 1.10 |
| 6.30 | 0.72 | 0.86 |
| 6.40 | 0.17 | 0.09 |
| 6.50 | −0.06 | −0.46 |
| 6.60 | 0.29 | −0.53 |
| 6.70 | −0.04 | −0.51 |
| 6.80 | −1.05 | −0.67 |
| 6.90 | −1.49 | −0.94 |
| 7.00 | −1.47 | −1.12 |
| 7.10 | −0.93 | −0.81 |
| 7.20 | 0.09 | −0.08 |
| 7.30 | 0.75 | 0.43 |
| 7.40 | 0.71 | 0.47 |
| 7.50 | 0.32 | 0.36 |
| 7.60 | −0.11 | 0.27 |
| 7.70 | −0.27 | 0.19 |
| 7.80 | −0.32 | 0.04 |
| 7.90 | −0.36 | −0.08 |
| 8.00 | −0.11 | 0.09 |

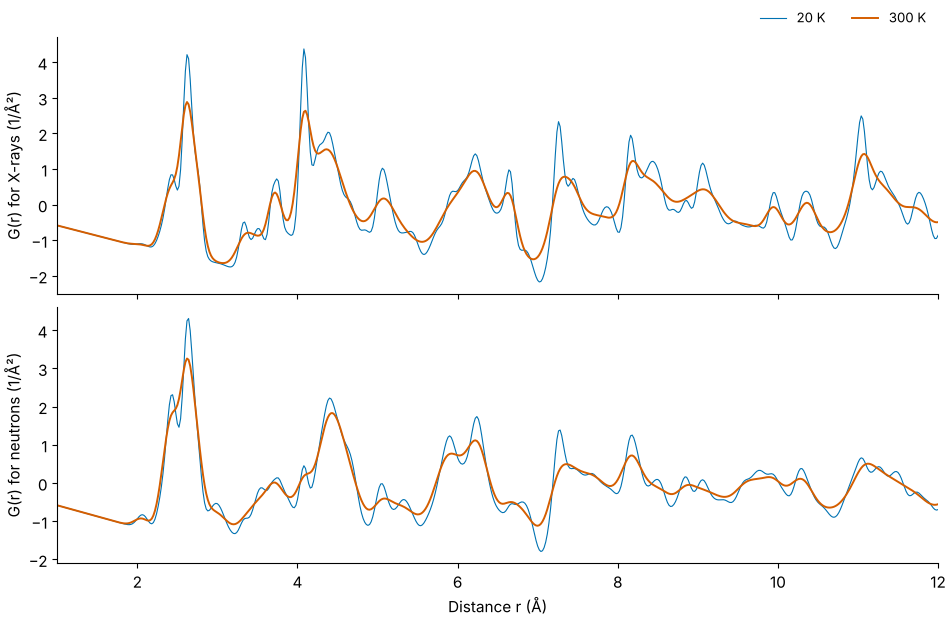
The reduced pair distribution function of S4 at 20 and 300 K, weighted for X-rays and for neutrons. The peaks' widths come from harmonic vibration alone, with no instrument's blur.

#### Kinetic energies and isotopes

An atom's kinetic energy K is half of its share of every mode's energy, and its mean force constant is its mass times its mean square angular frequency. K exceeds the classical 3kT/2 by an amount that, when hot, goes as the force constant over the mass, so among one element's sites the stiffest draws the heavy isotopes most. Modes too soft to count elsewhere are given their classical energy here. For a nominal isotope one unit heavier than the element's mean mass m, whether or not it has one, ln β = (K/kT − 3/2)/(m + 1), to first order in the mass. For the first site below at 300 K that is (44.668/25.852 − 1.5)/(19.00 + 1) = 11.39×10⁻³. Between two phases at equilibrium the difference of their 1000 ln β is the vibrational part of the fractionation, per thousand. In the heaviest elements the nucleus's size matters more.

| Element | Atoms | Nearest neighbour (Å) | K at 20 K (meV) | K at 300 K | K at 600 K | Force constant (N/m) | 1000 ln β at 300 K | At 600 K |
| --- | --- | --- | --- | --- | --- | --- | --- | --- |
| F | 1 | 2.403 | 25.681 | 44.668 | 80.585 | 92 | 11.39 | 2.93 |
| F | 1 | 2.293 | 24.539 | 44.491 | 80.502 | 90 | 11.05 | 2.85 |
| F | 1 | 2.416 | 25.067 | 44.386 | 80.436 | 88 | 10.85 | 2.79 |
| F | 1 | 2.424 | 25.721 | 44.668 | 80.584 | 92 | 11.39 | 2.93 |
| F | 1 | 2.405 | 26.533 | 45.069 | 80.797 | 99 | 12.17 | 3.13 |
| F | 1 | 2.393 | 27.382 | 45.475 | 81.013 | 105 | 12.95 | 3.34 |
| F | 1 | 2.406 | 25.499 | 44.591 | 80.545 | 91 | 11.24 | 2.89 |
| F | 1 | 2.408 | 26.017 | 44.800 | 80.654 | 94 | 11.65 | 3.00 |
| F | 1 | 2.402 | 25.364 | 44.508 | 80.500 | 90 | 11.08 | 2.85 |
| F | 1 | 2.081 | 22.277 | 43.379 | 79.914 | 72 | 8.90 | 2.28 |
| F | 1 | 2.363 | 24.995 | 44.380 | 80.435 | 88 | 10.84 | 2.78 |
| F | 1 | 2.413 | 24.966 | 44.339 | 80.412 | 87 | 10.76 | 2.76 |
| F | 1 | 2.385 | 25.334 | 44.487 | 80.488 | 89 | 11.04 | 2.84 |
| F | 1 | 2.399 | 25.905 | 44.745 | 80.625 | 93 | 11.54 | 2.97 |
| F | 1 | 2.084 | 21.846 | 43.171 | 79.804 | 68 | 8.50 | 2.17 |
| F | 1 | 2.292 | 24.597 | 44.528 | 80.521 | 90 | 11.12 | 2.87 |
| F | 1 | 2.093 | 22.670 | 43.510 | 79.982 | 74 | 9.15 | 2.35 |
| F | 1 | 2.391 | 24.656 | 44.230 | 80.356 | 85 | 10.55 | 2.71 |
| F | 1 | 2.307 | 24.158 | 44.362 | 80.434 | 88 | 10.80 | 2.78 |
| F | 1 | 2.388 | 26.023 | 44.861 | 80.689 | 95 | 11.77 | 3.03 |
| F | 1 | 2.398 | 25.857 | 44.775 | 80.643 | 94 | 11.60 | 2.99 |
| F | 1 | 2.259 | 25.824 | 45.120 | 80.837 | 100 | 12.27 | 3.17 |
| F | 1 | 2.412 | 24.370 | 44.099 | 80.286 | 83 | 10.29 | 2.64 |
| F | 1 | 2.031 | 23.406 | 43.879 | 80.178 | 80 | 9.87 | 2.54 |
| Zn | 1 | 2.081 | 13.271 | 40.512 | 78.432 | 91 | 1.01 | 0.26 |
| Zn | 1 | 2.084 | 13.491 | 40.576 | 78.464 | 94 | 1.05 | 0.26 |
| Zn | 1 | 2.605 | 13.108 | 40.471 | 78.410 | 89 | 0.99 | 0.25 |
| Zn | 1 | 2.611 | 12.840 | 40.404 | 78.376 | 85 | 0.95 | 0.24 |
| Zn | 1 | 2.604 | 13.129 | 40.525 | 78.438 | 92 | 1.02 | 0.26 |
| Zn | 1 | 2.031 | 13.587 | 40.645 | 78.501 | 98 | 1.09 | 0.28 |
| Zn | 1 | 2.588 | 12.686 | 40.405 | 78.377 | 85 | 0.95 | 0.24 |
| Zn | 1 | 2.621 | 11.863 | 40.204 | 78.275 | 75 | 0.83 | 0.21 |
| Zn | 1 | 2.627 | 12.935 | 40.423 | 78.386 | 86 | 0.96 | 0.24 |
| Zn | 1 | 2.595 | 12.770 | 40.476 | 78.414 | 89 | 0.99 | 0.25 |
| Zn | 1 | 2.611 | 12.951 | 40.435 | 78.392 | 87 | 0.97 | 0.24 |
| Zn | 1 | 2.093 | 13.531 | 40.592 | 78.473 | 95 | 1.06 | 0.27 |
| Te | 1 | 2.608 | 9.229 | 39.700 | 78.020 | 94 | 0.28 | 0.07 |
| Te | 1 | 2.636 | 10.441 | 39.896 | 78.119 | 114 | 0.34 | 0.08 |
| Te | 1 | 2.605 | 10.162 | 39.885 | 78.114 | 113 | 0.33 | 0.08 |
| Te | 1 | 2.588 | 10.206 | 39.897 | 78.120 | 114 | 0.34 | 0.08 |
| Te | 1 | 2.656 | 10.251 | 39.872 | 78.107 | 112 | 0.33 | 0.08 |
| Te | 1 | 2.616 | 10.534 | 39.911 | 78.127 | 116 | 0.34 | 0.09 |
| Te | 1 | 2.605 | 10.800 | 39.999 | 78.171 | 125 | 0.37 | 0.09 |
| Te | 1 | 2.619 | 10.646 | 39.940 | 78.141 | 119 | 0.35 | 0.09 |
| Te | 1 | 2.595 | 10.724 | 39.981 | 78.162 | 123 | 0.36 | 0.09 |
| Te | 1 | 2.595 | 9.390 | 39.726 | 78.033 | 97 | 0.29 | 0.07 |
| Te | 1 | 2.565 | 10.722 | 39.991 | 78.168 | 124 | 0.36 | 0.09 |
| Te | 1 | 2.681 | 10.498 | 39.923 | 78.133 | 117 | 0.34 | 0.09 |
| Te | 1 | 2.606 | 10.009 | 39.809 | 78.075 | 105 | 0.31 | 0.08 |
| Te | 1 | 2.594 | 10.476 | 39.918 | 78.130 | 116 | 0.34 | 0.09 |
| Te | 1 | 2.647 | 10.106 | 39.849 | 78.095 | 109 | 0.32 | 0.08 |
| Te | 1 | 2.621 | 10.639 | 39.993 | 78.169 | 124 | 0.37 | 0.09 |
| Ce | 1 | 2.385 | 13.093 | 40.668 | 78.516 | 215 | 0.52 | 0.13 |
| Ce | 1 | 2.312 | 13.339 | 40.767 | 78.569 | 226 | 0.55 | 0.14 |
| Ce | 1 | 2.292 | 13.272 | 40.773 | 78.572 | 227 | 0.55 | 0.14 |
| Ce | 1 | 2.259 | 13.508 | 40.797 | 78.584 | 230 | 0.55 | 0.14 |
| Ce | 1 | 2.300 | 13.386 | 40.788 | 78.580 | 229 | 0.55 | 0.14 |
| Ce | 1 | 2.363 | 13.308 | 40.789 | 78.579 | 229 | 0.55 | 0.14 |
| Ce | 1 | 2.293 | 13.394 | 40.745 | 78.556 | 224 | 0.54 | 0.14 |
| Ce | 1 | 2.307 | 13.118 | 40.779 | 78.575 | 228 | 0.55 | 0.14 |

### Limits

As a test, six supercells were drawn from the harmonic phonons' own distribution of displacements, with zero-point motion. This is the rms force that the harmonic constants miss in them, as a share of the whole, at the first of 100, 300 and 600 K where it passes 40%. The test's supercell is smaller than the phonons', and has harmonic constants of its own. A large share need not shift an element's mean frequency much.

| T (K) | All atoms of S4 | F | Zn | Te | Ce |
| --- | --- | --- | --- | --- | --- |
| 600 | 37% | 35% | 40% | 35% | 39% |

The motion is harmonic, so the peaks are symmetric. These values have no error bar of their own. The potential has no spins, so magnetic order, its heat capacity and its coupling to the lattice are left out. For Zn in S4 40% of the rms force isn't harmonic at 600 K, so that element's motion is rough from there. No separate long-range electric term is added to the phonons, so the splitting of longitudinal from transverse optical modes is missing at Γ and rough near it. A shell ends at the widest gap in its distances that begins within 1.35 times the shortest. For loose contacts a small change of structure can move that end far, so their counts and means can't be compared between polymorphs. The Te–F contacts stop at 3.080 Å, and the next is at 3.269 Å.

